# Simulated properties of K3Np5Br28, polymorph S101

The nominal charges in K3Np5Br28 are K +1, Np +5 and Br -1. A structure search gave the polymorphs and their orderings their names. “The learned potential” is the interatomic potential of that search. PET-MAD and PET-OMat are open learned potentials, and are named wherever they're used. Our DFT code, like VASP, is a plane-wave DFT code. These logs supplement a report on the compound, whose other calculations supply the inputs that aren't derived here.

S101, an ordered state, as partly relaxed in r²SCAN+rVV10 with no U, in fractional coordinates:
P1; a 6.995, b 12.647, c 15.540, α 74.7, β 89.8, γ 76.4
K 0.229 0.123 0.462
K 0.022 0.556 0.552
K 0.213 0.066 0.105
Np 0.764 0.056 0.928
Np 0.096 0.411 0.196
Np 0.646 0.173 0.643
Np 0.315 0.805 0.374
Np 0.696 0.615 0.792
Br 0.483 0.940 0.945
Br 0.022 0.190 0.906
Br 0.019 0.877 0.039
Br 0.628 0.138 0.068
Br 0.503 0.239 0.798
Br 0.451 0.811 0.212
Br 0.367 0.217 0.256
Br 0.747 0.773 0.653
Br 0.577 0.914 0.406
Br 0.351 0.739 0.808
Br 0.840 0.299 0.170
Br 0.909 0.993 0.771
Br 0.651 0.455 0.929
Br 0.833 0.601 0.137
Br 0.194 0.800 0.538
Br 0.786 0.091 0.504
Br 0.542 0.526 0.685
Br 0.971 0.396 0.358
Br 0.576 0.607 0.441
Br 0.919 0.298 0.624
Br 0.202 0.417 0.033
Br 0.387 0.039 0.668
Br 0.045 0.004 0.307
Br 0.855 0.705 0.896
Br 0.048 0.490 0.777
Br 0.358 0.517 0.220
Br 0.039 0.704 0.342
Br 0.387 0.345 0.524
K has 7 or 8 Br at 3.20–3.98 Å (uncounted ones from 3.85); Np has 6 Br at 2.59–2.88 Å.
By those neighbours, the K polyhedra share corners and edges with one another and form isolated groups; the Np polyhedra share edges with one another and form isolated groups. All the bonds between cations and anions together form a three-dimensional network.

A calculation below may use another cell or other axes, or relax the structure again.

## Vibrations at the zone centre, in DFT: polymorph S101 of K3Np5Br28

### The relaxed cell

A calculation with spin can converge on a state that isn't the lowest. With a U, here 3.54 eV on Np, several fillings of a partly filled shell can each be self-consistent too. So a single point in r²SCAN+rVV10+U came before the relaxation, on a coarse k-mesh and with scf.lower_state_search set to standard. At that setting our DFT code can try other magnetic orders of the same cell and keep a lower one. It doesn't always try any, and no setting proves that a state is the lowest.

That run ended at an energy of -155670.1810 eV, with a net moment of 10.00 μB in its cell. The sizes of the atoms' moments moved from their starting values by up to 0.74 μB. The relaxed cell has a net moment of 10.00 μB, with opposed moments (5 Np up, 8 Br down). The sizes of its atoms' moments differ from the single point's by up to 0.30 μB. The table has each atom that was given a starting moment or ended either run with at least 0.3 μB. These moments needn't add up to the cell's.

| Atom | Start (μB) | After the single point (μB) | Relaxed (μB) |
|---|---:|---:|---:|
| Br1 | 0.00 | -0.14 | -0.39 |
| Br13 | 0.00 | -0.25 | -0.40 |
| Br14 | 0.00 | -0.22 | -0.42 |
| Br17 | 0.00 | -0.21 | -0.38 |
| Br21 | 0.00 | -0.20 | -0.41 |
| Br24 | 0.00 | -0.24 | -0.48 |
| Br26 | 0.00 | -0.25 | -0.40 |
| Br27 | 0.00 | -0.16 | -0.40 |
| Np1 | 2.94 | 2.94 | 2.96 |
| Np2 | 1.92 | 2.65 | 2.95 |
| Np3 | 2.94 | 2.96 | 2.97 |
| Np4 | 2.94 | 2.90 | 2.96 |
| Np5 | 1.92 | 2.66 | 2.95 |

Frequencies are curvatures of the energy at its minimum, and a low one moves a lot with a small error in the structure. So the cell and the atoms were relaxed again with the settings that give the forces: r²SCAN+rVV10 with a Hubbard U of 3.54 eV on Np in our DFT code, with projector-augmented waves up to 500 eV and a mesh of 5×3×3 k-points through Γ. All the runs here are without spin–orbit coupling. Our DFT code's steps follow, between which the energy can also shift slightly as the basis follows the cell. The aim was forces under 0.004 eV/Å and stresses under 0.01 GPa.

| Step | Energy above the lowest (meV/atom) | Largest force component (eV/Å) | Pressure (GPa) |
| --- | --- | --- | --- |
| 1 | 59.056 | 1.0618 | 1.800 |
| 2 | 33.894 | 0.4828 | -0.439 |
| 3 | 23.992 | 0.3793 | -0.040 |
| 4 | 18.992 | 0.4924 | -0.011 |
| 5 | 15.698 | 0.3728 | 0.193 |
| 6 | 13.374 | 0.2109 | 0.121 |
| 7 | 10.583 | 0.1370 | 0.012 |
| 8 | 9.647 | 0.1428 | -0.062 |
| 9 | 8.332 | 0.1519 | 0.048 |
| 10 | 7.042 | 0.2085 | 0.048 |
| 11 | 6.429 | 0.2572 | 0.057 |
| 12 | 6.040 | 0.1114 | -0.019 |
| 13 | 5.277 | 0.0544 | -0.043 |
| 14 | 4.987 | 0.0521 | -0.017 |
| 15 | 4.678 | 0.0386 | 0.006 |
| 16 | 4.220 | 0.0530 | 0.002 |
| 17 | 3.836 | 0.0690 | -0.012 |
| 18 | 3.333 | 0.0779 | -0.037 |
| 19 | 2.761 | 0.0861 | -0.058 |
| 20 | 2.118 | 0.0852 | -0.084 |
| 21 | 1.461 | 0.0684 | -0.010 |
| 22 | 1.044 | 0.0811 | -0.039 |
| 23 | 0.715 | 0.0350 | 0.003 |
| 24 | 0.440 | 0.0238 | 0.006 |
| 25 | 0.185 | 0.0301 | -0.002 |
| 26 | 0.119 | 0.0258 | 0.000 |
| 27 | 0.087 | 0.0207 | -0.004 |
| 28 | 0.055 | 0.0203 | 0.002 |
| 29 | 0.032 | 0.0187 | 0.001 |
| 30 | 0.020 | 0.0112 | 0.001 |
| 31 | 0.015 | 0.0054 | 0.001 |
| 32 | 0.012 | 0.0072 | -0.001 |
| 33 | 0.010 | 0.0060 | -0.001 |
| 34 | 0.008 | 0.0051 | 0.000 |
| 35 | 0.006 | 0.0058 | 0.000 |
| 36 | 0.004 | 0.0090 | 0.000 |
| 37 | 0.002 | 0.0041 | -0.001 |
| 38 | 0.001 | 0.0017 | 0.000 |
| 39 | 0.000 | 0.0020 | 0.000 |
| 40 | 0.000 | 0.0015 | 0.000 |
| 41 | 0.000 | 0.0022 | 0.000 |
| 42 | 0.003 | 0.0023 | -0.001 |

The volume went from 35.725 to 35.297 Å³ per atom. The total energy at rest is -4324.2353 eV per atom, which compares only with runs of the same build and settings and the same U. The space group is P1 and the point group 1. The gap on this mesh is 0.30 eV. The primitive cell that it returned, averaged over that symmetry, has these vectors, as rows in Å. They fix the Cartesian axes x, y and z of every tensor below:

```
 6.7903   0.2535  -0.0180
 3.3372  12.4858   0.3727
 0.1718   4.7063  15.2834
```

| Atom | Fractional coordinates in the primitive cell | Moment (μB) |
| --- | --- | --- |
| K1 | 0.31137 0.12843 0.44234 | 0.00 |
| K2 | -0.01655 0.57728 0.57533 | 0.00 |
| K3 | 0.11544 0.05187 0.12195 | 0.00 |
| Br1 | 0.43459 0.92640 0.92389 | -0.39 |
| Br2 | 0.04472 0.14323 0.90778 | -0.23 |
| Br3 | -0.00198 0.85154 0.04623 | -0.06 |
| Br4 | 0.57914 0.11932 0.05666 | -0.05 |
| Br5 | 0.47363 0.23627 0.79980 | -0.06 |
| Br6 | 0.50433 0.83044 0.20911 | -0.05 |
| Br7 | 0.49373 0.24159 0.25017 | -0.06 |
| Br8 | 0.74104 0.77420 0.67967 | -0.10 |
| Br9 | 0.67758 0.87647 0.42937 | -0.09 |
| Br10 | 0.24724 0.73304 0.80010 | -0.08 |
| Br11 | 1.02145 0.32391 0.07465 | -0.05 |
| Br12 | 0.88120 0.98808 0.77173 | -0.05 |
| Br13 | 0.53304 0.42133 0.92824 | -0.40 |
| Br14 | 0.77977 0.60650 0.12197 | -0.42 |
| Br15 | 0.23288 0.77054 0.54673 | -0.29 |
| Br16 | 0.81069 0.10396 0.51452 | -0.04 |
| Br17 | 0.51849 0.53887 0.66244 | -0.38 |
| Br18 | 0.93012 0.35853 0.32228 | -0.10 |
| Br19 | 0.64745 0.57719 0.43160 | -0.05 |
| Br20 | 0.87799 0.31052 0.64714 | -0.17 |
| Br21 | 0.32868 0.54865 0.03950 | -0.41 |
| Br22 | 0.34589 0.06295 0.65780 | -0.06 |
| Br23 | 0.09927 0.00988 0.32964 | -0.06 |
| Br24 | 0.78070 0.69585 0.92646 | -0.48 |
| Br25 | 0.01610 0.45915 0.80685 | -0.11 |
| Br26 | 0.32952 0.54385 0.26037 | -0.40 |
| Br27 | 0.06925 0.70917 0.33503 | -0.40 |
| Br28 | 0.33771 0.36704 0.51911 | -0.04 |
| Np1 | 0.73786 0.03541 0.92653 | 2.96 |
| Np2 | 0.14876 0.42118 0.18188 | 2.95 |
| Np3 | 0.61462 0.18710 0.64010 | 2.97 |
| Np4 | 0.38977 0.79429 0.37728 | 2.96 |
| Np5 | 0.63579 0.60606 0.80389 | 2.95 |

The spins are collinear and parallel, with 10.0 μB in the cell: opposed moments (5 Np up, 8 Br down), sizes up to 1.03 μB from the start's; the lowest order of the magnetic calculations needs a larger cell.

The U is the same as in the magnetic calculations, where it is calculated by linear response. A U belongs to its program's projectors, so this one is our DFT code's alone.

On the 5×3×3 k-mesh, r²SCAN+rVV10+U gives this structure a gap of only 0.30 eV, and the bands may come closer or overlap between the mesh's points. The levels are filled with a Gaussian smearing of 0.05 eV, which can leave those at the gap's edges partly filled, so the frequencies can depend on that width. The response to an electric field wasn't calculated, as that is done here only for gaps above 0.3 eV.

### Displaced cells and force constants

Each atom that symmetry doesn't relate to an earlier one was moved by 0.015 Å, in as many directions as its site's symmetry needs, and in both senses unless symmetry turns one into the other. That takes 216 cells, where there would be 216 without symmetry. Our DFT code returned these energies in eV (at zero smearing) and forces along x, y and z in eV/Å, with the shifts in Å:

```
at rest; energy -155672.469170
K1 0.00017 -0.00048 0.00006
K2 0.00015 -0.00020 -0.00025
K3 -0.00019 0.00003 0.00039
Br1 -0.00017 0.00074 0.00009
Br2 0.00116 0.00012 0.00002
Br3 0.00012 0.00013 0.00038
Br4 0.00017 0.00001 -0.00097
Br5 -0.00040 0.00109 0.00079
Br6 0.00008 0.00024 0.00024
Br7 0.00023 -0.00020 -0.00006
Br8 0.00063 -0.00047 -0.00003
Br9 -0.00107 0.00019 0.00012
Br10 0.00058 0.00044 -0.00047
Br11 -0.00012 0.00032 0.00050
Br12 0.00108 -0.00106 0.00012
Br13 0.00001 0.00030 -0.00002
Br14 -0.00044 -0.00022 -0.00008
Br15 -0.00016 -0.00019 0.00039
Br16 0.00017 0.00014 0.00083
Br17 -0.00049 0.00009 -0.00035
Br18 0.00029 0.00012 -0.00074
Br19 0.00026 0.00029 -0.00021
Br20 -0.00034 -0.00115 -0.00023
Br21 -0.00069 0.00003 0.00005
Br22 0.00014 0.00053 -0.00069
Br23 -0.00032 0.00007 -0.00010
Br24 -0.00015 -0.00038 -0.00033
Br25 -0.00058 -0.00045 0.00044
Br26 0.00047 0.00028 0.00067
Br27 0.00039 0.00006 -0.00005
Br28 0.00019 -0.00045 0.00010
Np1 -0.00234 0.00021 -0.00066
Np2 -0.00144 0.00008 -0.00057
Np3 0.00138 -0.00038 -0.00021
Np4 0.00107 -0.00028 -0.00037
Np5 0.00015 0.00040 0.00122

K1 moved by 0.01499 0.00056 -0.00004; energy -155672.469065
K1 -0.01405 -0.00375 -0.00551
K2 0.00011 -0.00017 -0.00013
K3 -0.00020 -0.00001 0.00065
Br1 -0.00008 0.00066 0.00009
Br2 0.00108 0.00013 0.00001
Br3 0.00009 0.00014 0.00035
Br4 0.00015 0.00006 -0.00092
Br5 -0.00043 0.00109 0.00075
Br6 0.00023 0.00012 0.00019
Br7 0.00381 -0.00097 -0.00306
Br8 0.00065 -0.00052 -0.00016
Br9 0.00096 -0.00032 0.00040
Br10 0.00062 0.00042 -0.00044
Br11 0.00005 0.00041 0.00055
Br12 0.00108 -0.00103 -0.00001
Br13 -0.00004 0.00025 0.00007
Br14 -0.00020 -0.00061 0.00049
Br15 -0.00011 -0.00049 0.00057
Br16 0.00410 0.00069 0.00158
Br17 -0.00074 0.00034 -0.00049
Br18 0.00377 -0.00221 -0.00010
Br19 0.00042 0.00022 -0.00015
Br20 -0.00060 -0.00145 -0.00023
Br21 -0.00069 -0.00006 0.00006
Br22 0.00051 0.00095 -0.00110
Br23 0.00409 0.00262 0.00399
Br24 -0.00026 -0.00035 -0.00053
Br25 -0.00057 -0.00046 0.00044
Br26 0.00045 0.00054 0.00079
Br27 0.00048 -0.00033 -0.00019
Br28 0.00028 -0.00048 -0.00042
Np1 -0.00226 0.00012 -0.00065
Np2 -0.00481 0.00148 -0.00022
Np3 0.00322 0.00072 0.00349
Np4 -0.00136 0.00156 -0.00133
Np5 0.00022 0.00068 0.00118

K1 moved by -0.01499 -0.00056 0.00004; energy -155672.469060
K1 0.01432 0.00285 0.00581
K2 0.00020 -0.00024 -0.00037
K3 -0.00018 0.00007 0.00013
Br1 -0.00026 0.00082 0.00009
Br2 0.00125 0.00012 0.00003
Br3 0.00014 0.00011 0.00040
Br4 0.00020 -0.00004 -0.00102
Br5 -0.00037 0.00108 0.00082
Br6 -0.00007 0.00036 0.00028
Br7 -0.00333 0.00059 0.00282
Br8 0.00060 -0.00043 0.00009
Br9 -0.00309 0.00065 -0.00016
Br10 0.00054 0.00047 -0.00051
Br11 -0.00028 0.00024 0.00045
Br12 0.00107 -0.00109 0.00024
Br13 0.00006 0.00035 -0.00011
Br14 -0.00068 0.00017 -0.00064
Br15 -0.00021 0.00011 0.00021
Br16 -0.00360 -0.00043 0.00019
Br17 -0.00026 -0.00015 -0.00022
Br18 -0.00323 0.00255 -0.00146
Br19 0.00011 0.00036 -0.00028
Br20 -0.00008 -0.00086 -0.00022
Br21 -0.00069 0.00011 0.00004
Br22 -0.00019 0.00012 -0.00033
Br23 -0.00483 -0.00264 -0.00433
Br24 -0.00004 -0.00042 -0.00014
Br25 -0.00058 -0.00043 0.00044
Br26 0.00049 0.00002 0.00056
Br27 0.00030 0.00044 0.00010
Br28 0.00011 -0.00042 0.00064
Np1 -0.00242 0.00030 -0.00066
Np2 0.00193 -0.00133 -0.00091
Np3 -0.00051 -0.00141 -0.00382
Np4 0.00351 -0.00211 0.00059
Np5 0.00009 0.00012 0.00126

K1 moved by 0.00387 0.01449 0.00043; energy -155672.469048
K1 -0.00624 -0.01455 -0.00455
K2 -0.00017 0.00052 -0.00036
K3 -0.00017 -0.00010 0.00109
Br1 -0.00017 0.00081 0.00007
Br2 0.00116 0.00011 -0.00006
Br3 0.00002 0.00021 0.00018
Br4 0.00021 -0.00004 -0.00114
Br5 -0.00044 0.00114 0.00038
Br6 0.00034 -0.00020 -0.00057
Br7 0.00116 0.00010 -0.00145
Br8 0.00056 -0.00058 0.00036
Br9 -0.00161 0.00029 0.00005
Br10 0.00059 0.00049 -0.00034
Br11 0.00009 0.00071 0.00076
Br12 0.00098 -0.00094 -0.00027
Br13 -0.00002 0.00024 0.00005
Br14 -0.00028 -0.00002 -0.00028
Br15 -0.00039 -0.00131 0.00176
Br16 0.00085 0.00129 0.00140
Br17 -0.00143 0.00173 -0.00083
Br18 -0.00207 0.00199 -0.00115
Br19 0.00060 -0.00095 0.00016
Br20 -0.00087 -0.00244 -0.00060
Br21 -0.00085 -0.00010 0.00020
Br22 0.00114 0.00083 -0.00028
Br23 0.00485 0.00335 0.00465
Br24 -0.00006 -0.00047 -0.00046
Br25 -0.00054 -0.00057 0.00045
Br26 0.00005 -0.00055 0.00026
Br27 -0.00083 0.00062 0.00042
Br28 -0.00079 0.00088 -0.00198
Np1 -0.00225 0.00009 -0.00007
Np2 -0.00070 0.00174 -0.00383
Np3 0.00544 -0.00141 0.00545
Np4 0.00184 0.00646 -0.00014
Np5 -0.00001 0.00066 0.00067

K1 moved by -0.00387 -0.01449 -0.00043; energy -155672.469058
K1 0.00676 0.01390 0.00502
K2 0.00047 -0.00093 -0.00013
K3 -0.00022 0.00016 -0.00031
Br1 -0.00017 0.00067 0.00010
Br2 0.00116 0.00012 0.00010
Br3 0.00022 0.00004 0.00058
Br4 0.00014 0.00005 -0.00079
Br5 -0.00036 0.00104 0.00119
Br6 -0.00018 0.00068 0.00107
Br7 -0.00072 -0.00050 0.00131
Br8 0.00070 -0.00036 -0.00044
Br9 -0.00047 -0.00004 0.00016
Br10 0.00056 0.00040 -0.00061
Br11 -0.00032 -0.00006 0.00024
Br12 0.00117 -0.00118 0.00049
Br13 0.00004 0.00035 -0.00009
Br14 -0.00060 -0.00042 0.00015
Br15 0.00007 0.00095 -0.00101
Br16 -0.00052 -0.00099 0.00028
Br17 0.00044 -0.00154 0.00012
Br18 0.00259 -0.00169 -0.00040
Br19 -0.00008 0.00152 -0.00058
Br20 0.00021 0.00014 0.00015
Br21 -0.00053 0.00016 -0.00011
Br22 -0.00084 0.00023 -0.00114
Br23 -0.00571 -0.00344 -0.00511
Br24 -0.00023 -0.00030 -0.00022
Br25 -0.00062 -0.00032 0.00044
Br26 0.00090 0.00112 0.00109
Br27 0.00161 -0.00049 -0.00048
Br28 0.00119 -0.00163 0.00221
Np1 -0.00242 0.00033 -0.00125
Np2 -0.00219 -0.00160 0.00266
Np3 -0.00265 0.00058 -0.00583
Np4 0.00028 -0.00711 -0.00063
Np5 0.00032 0.00015 0.00177

K1 moved by 0.00016 0.00441 0.01433; energy -155672.468938
K1 -0.00624 -0.00701 -0.03011
K2 -0.00021 0.00038 -0.00051
K3 -0.00014 0.00042 0.00120
Br1 0.00014 0.00047 -0.00002
Br2 0.00080 0.00013 -0.00010
Br3 -0.00012 0.00036 -0.00010
Br4 0.00040 -0.00049 -0.00185
Br5 -0.00060 0.00089 -0.00083
Br6 0.00024 -0.00002 -0.00004
Br7 -0.00395 0.00097 0.00420
Br8 0.00076 -0.00047 -0.00049
Br9 -0.00148 0.00037 0.00073
Br10 0.00048 0.00063 -0.00057
Br11 -0.00039 0.00017 -0.00016
Br12 0.00082 -0.00099 -0.00163
Br13 0.00019 0.00062 -0.00030
Br14 -0.00093 0.00016 0.00023
Br15 -0.00046 -0.00075 0.00249
Br16 0.00031 0.00011 0.00154
Br17 -0.00158 0.00179 -0.00114
Br18 0.00076 -0.00049 0.00044
Br19 0.00059 -0.00057 0.00028
Br20 -0.00162 -0.00285 -0.00076
Br21 -0.00034 0.00042 -0.00054
Br22 -0.00096 -0.00048 0.01069
Br23 0.00474 0.00248 0.00505
Br24 -0.00034 -0.00041 -0.00043
Br25 -0.00053 -0.00056 0.00018
Br26 0.00083 0.00009 0.00068
Br27 0.00037 0.00027 0.00020
Br28 0.00013 -0.00127 0.00001
Np1 -0.00219 0.00051 0.00224
Np2 0.00075 -0.00463 0.00333
Np3 0.00863 0.00502 0.00662
Np4 0.00097 0.00416 -0.00306
Np5 0.00014 0.00059 0.00251

K1 moved by -0.00016 -0.00441 -0.01433; energy -155672.468942
K1 0.00650 0.00608 0.02985
K2 0.00051 -0.00079 0.00001
K3 -0.00025 -0.00037 -0.00043
Br1 -0.00048 0.00101 0.00019
Br2 0.00152 0.00010 0.00014
Br3 0.00036 -0.00010 0.00085
Br4 -0.00005 0.00050 -0.00008
Br5 -0.00019 0.00128 0.00239
Br6 -0.00009 0.00054 0.00051
Br7 0.00457 -0.00131 -0.00460
Br8 0.00050 -0.00047 0.00042
Br9 -0.00068 0.00001 -0.00051
Br10 0.00067 0.00026 -0.00037
Br11 0.00016 0.00049 0.00115
Br12 0.00133 -0.00113 0.00184
Br13 -0.00017 -0.00003 0.00025
Br14 0.00006 -0.00060 -0.00038
Br15 0.00016 0.00033 -0.00172
Br16 0.00003 0.00019 0.00014
Br17 0.00058 -0.00158 0.00043
Br18 -0.00019 0.00075 -0.00195
Br19 -0.00003 0.00116 -0.00070
Br20 0.00095 0.00053 0.00031
Br21 -0.00104 -0.00036 0.00064
Br22 0.00126 0.00156 -0.01133
Br23 -0.00562 -0.00258 -0.00540
Br24 0.00005 -0.00035 -0.00025
Br25 -0.00062 -0.00033 0.00071
Br26 0.00011 0.00046 0.00066
Br27 0.00043 -0.00017 -0.00027
Br28 0.00026 0.00040 0.00021
Np1 -0.00249 -0.00009 -0.00355
Np2 -0.00364 0.00483 -0.00448
Np3 -0.00576 -0.00572 -0.00699
Np4 0.00116 -0.00472 0.00236
Np5 0.00016 0.00022 -0.00006

K2 moved by 0.01499 0.00056 -0.00004; energy -155672.469027
K1 0.00014 -0.00076 -0.00020
K2 -0.01901 -0.00444 -0.00100
K3 -0.00016 0.00002 0.00043
Br1 -0.00006 0.00068 0.00008
Br2 0.00104 0.00013 0.00003
Br3 0.00008 0.00017 0.00031
Br4 0.00020 -0.00003 -0.00107
Br5 -0.00054 0.00114 0.00048
Br6 0.00008 0.00027 -0.00011
Br7 0.00027 -0.00020 -0.00001
Br8 0.00091 -0.00120 -0.00023
Br9 -0.00091 0.00077 -0.00010
Br10 0.00036 0.00052 -0.00056
Br11 -0.00012 0.00030 0.00048
Br12 0.00098 -0.00097 -0.00009
Br13 -0.00001 0.00033 0.00001
Br14 -0.00035 -0.00025 0.00011
Br15 0.00365 0.00586 -0.00018
Br16 -0.00005 0.00040 0.00100
Br17 0.00381 -0.00141 -0.00111
Br18 0.00037 0.00009 -0.00067
Br19 0.00458 0.00395 0.00487
Br20 -0.00112 -0.00014 -0.00053
Br21 -0.00066 0.00004 0.00002
Br22 0.00008 0.00075 -0.00078
Br23 -0.00041 0.00028 -0.00021
Br24 -0.00020 -0.00044 -0.00070
Br25 -0.00005 -0.00069 0.00057
Br26 0.00058 0.00011 0.00063
Br27 -0.00001 0.00011 0.00032
Br28 0.00073 -0.00192 -0.00175
Np1 -0.00221 0.00009 -0.00027
Np2 -0.00171 0.00018 -0.00060
Np3 0.00361 -0.00136 0.00143
Np4 0.00480 -0.00235 -0.00007
Np5 0.00128 -0.00005 -0.00055

K2 moved by -0.01499 -0.00056 0.00004; energy -155672.469022
K1 0.00020 -0.00019 0.00032
K2 0.01948 0.00394 0.00073
K3 -0.00023 0.00003 0.00034
Br1 -0.00028 0.00079 0.00010
Br2 0.00129 0.00011 0.00001
Br3 0.00015 0.00009 0.00044
Br4 0.00015 0.00004 -0.00087
Br5 -0.00026 0.00103 0.00109
Br6 0.00005 0.00023 0.00058
Br7 0.00018 -0.00020 -0.00011
Br8 0.00034 0.00025 0.00017
Br9 -0.00125 -0.00037 0.00032
Br10 0.00080 0.00036 -0.00040
Br11 -0.00011 0.00035 0.00052
Br12 0.00118 -0.00115 0.00032
Br13 0.00003 0.00027 -0.00006
Br14 -0.00053 -0.00019 -0.00027
Br15 -0.00374 -0.00600 0.00091
Br16 0.00038 -0.00012 0.00065
Br17 -0.00496 0.00158 0.00051
Br18 0.00020 0.00015 -0.00082
Br19 -0.00425 -0.00346 -0.00559
Br20 0.00044 -0.00220 0.00009
Br21 -0.00073 0.00002 0.00007
Br22 0.00020 0.00030 -0.00059
Br23 -0.00027 -0.00016 0.00003
Br24 -0.00010 -0.00033 0.00003
Br25 -0.00112 -0.00019 0.00031
Br26 0.00036 0.00045 0.00071
Br27 0.00080 0.00000 -0.00039
Br28 -0.00033 0.00094 0.00194
Np1 -0.00246 0.00034 -0.00104
Np2 -0.00118 -0.00003 -0.00054
Np3 -0.00086 0.00060 -0.00186
Np4 -0.00266 0.00182 -0.00071
Np5 -0.00093 0.00087 0.00302

K2 moved by 0.00387 0.01449 0.00043; energy -155672.469034
K1 0.00018 0.00015 0.00035
K2 -0.00843 -0.01625 -0.00420
K3 -0.00020 0.00003 0.00035
Br1 -0.00056 0.00090 0.00010
Br2 0.00143 -0.00003 0.00005
Br3 0.00021 -0.00002 0.00054
Br4 0.00016 0.00008 -0.00080
Br5 -0.00029 0.00082 0.00177
Br6 0.00013 0.00033 0.00016
Br7 0.00021 -0.00015 -0.00013
Br8 0.00057 0.00340 -0.00026
Br9 0.00011 0.00115 0.00070
Br10 0.00066 0.00043 -0.00068
Br11 -0.00012 0.00039 0.00051
Br12 0.00124 -0.00147 0.00082
Br13 0.00011 0.00041 -0.00021
Br14 -0.00068 -0.00003 -0.00022
Br15 0.00517 0.00759 -0.00118
Br16 0.00059 -0.00056 0.00034
Br17 0.00291 -0.00310 0.00073
Br18 0.00033 0.00034 -0.00125
Br19 0.00289 0.00382 0.00276
Br20 -0.00051 0.00192 -0.00067
Br21 -0.00066 0.00011 0.00010
Br22 -0.00114 -0.00013 -0.00044
Br23 -0.00022 0.00005 -0.00034
Br24 -0.00024 -0.00054 0.00022
Br25 -0.00110 0.00058 0.00002
Br26 0.00046 0.00036 0.00083
Br27 0.00073 0.00011 -0.00024
Br28 -0.00086 0.00128 0.00293
Np1 -0.00253 0.00070 -0.00157
Np2 -0.00141 -0.00036 -0.00015
Np3 0.00079 0.00359 -0.00272
Np4 0.00081 -0.00359 -0.00165
Np5 -0.00076 -0.00230 0.00343

K2 moved by -0.00387 -0.01449 -0.00043; energy -155672.469040
K1 0.00016 -0.00110 -0.00023
K2 0.00849 0.01565 0.00377
K3 -0.00019 0.00003 0.00042
Br1 0.00022 0.00058 0.00008
Br2 0.00089 0.00027 -0.00001
Br3 0.00002 0.00028 0.00021
Br4 0.00019 -0.00006 -0.00113
Br5 -0.00050 0.00136 -0.00020
Br6 -0.00001 0.00021 0.00029
Br7 0.00024 -0.00026 0.00001
Br8 0.00063 -0.00418 0.00029
Br9 -0.00227 -0.00069 -0.00051
Br10 0.00049 0.00046 -0.00027
Br11 -0.00011 0.00026 0.00049
Br12 0.00091 -0.00065 -0.00059
Br13 -0.00008 0.00019 0.00016
Br14 -0.00020 -0.00041 0.00007
Br15 -0.00508 -0.00772 0.00192
Br16 -0.00025 0.00085 0.00132
Br17 -0.00393 0.00333 -0.00142
Br18 0.00024 -0.00010 -0.00024
Br19 -0.00238 -0.00321 -0.00332
Br20 -0.00023 -0.00437 0.00028
Br21 -0.00072 -0.00006 0.00000
Br22 0.00144 0.00119 -0.00094
Br23 -0.00049 0.00006 0.00018
Br24 -0.00006 -0.00022 -0.00090
Br25 -0.00006 -0.00146 0.00086
Br26 0.00047 0.00020 0.00052
Br27 0.00006 -0.00002 0.00018
Br28 0.00136 -0.00232 -0.00279
Np1 -0.00215 -0.00028 0.00026
Np2 -0.00147 0.00052 -0.00100
Np3 0.00195 -0.00438 0.00231
Np4 0.00133 0.00300 0.00091
Np5 0.00108 0.00306 -0.00099

K2 moved by 0.00016 0.00441 0.01433; energy -155672.469036
K1 0.00029 -0.00040 -0.00004
K2 -0.00166 -0.00809 -0.01584
K3 -0.00017 -0.00014 0.00085
Br1 -0.00050 0.00077 0.00002
Br2 0.00144 -0.00015 0.00003
Br3 -0.00008 0.00027 0.00004
Br4 0.00027 -0.00009 -0.00125
Br5 -0.00052 0.00130 0.00122
Br6 0.00043 0.00021 -0.00086
Br7 0.00001 -0.00019 -0.00028
Br8 0.00011 0.00163 0.00044
Br9 -0.00088 0.00092 0.00026
Br10 0.00109 0.00013 -0.00062
Br11 -0.00035 0.00009 0.00002
Br12 0.00121 -0.00133 0.00062
Br13 0.00034 0.00063 -0.00070
Br14 -0.00093 0.00017 0.00004
Br15 -0.00003 0.00157 0.00137
Br16 0.00031 0.00000 0.00099
Br17 -0.00084 0.00012 0.00062
Br18 0.00032 0.00034 -0.00135
Br19 0.00521 0.00470 0.00466
Br20 0.00018 -0.00115 0.00002
Br21 -0.00039 0.00040 0.00003
Br22 -0.00037 0.00012 -0.00036
Br23 -0.00059 0.00074 -0.00009
Br24 -0.00055 -0.00062 -0.00019
Br25 0.00104 -0.00161 0.00305
Br26 -0.00020 0.00016 0.00023
Br27 0.00079 0.00029 0.00028
Br28 -0.00026 0.00078 0.00311
Np1 -0.00216 0.00008 -0.00016
Np2 -0.00036 0.00023 0.00152
Np3 0.00016 0.00118 -0.00352
Np4 0.00233 -0.00549 0.00011
Np5 -0.00469 0.00246 0.00574

K2 moved by -0.00016 -0.00441 -0.01433; energy -155672.469045
K1 0.00005 -0.00055 0.00017
K2 0.00236 0.00770 0.01525
K3 -0.00021 0.00020 -0.00007
Br1 0.00017 0.00071 0.00016
Br2 0.00089 0.00039 0.00001
Br3 0.00031 -0.00001 0.00072
Br4 0.00008 0.00011 -0.00068
Br5 -0.00028 0.00087 0.00035
Br6 -0.00026 0.00024 0.00134
Br7 0.00045 -0.00021 0.00016
Br8 0.00109 -0.00244 -0.00044
Br9 -0.00127 -0.00055 -0.00004
Br10 0.00006 0.00076 -0.00033
Br11 0.00012 0.00055 0.00100
Br12 0.00095 -0.00079 -0.00039
Br13 -0.00032 -0.00001 0.00066
Br14 0.00006 -0.00061 -0.00019
Br15 -0.00032 -0.00196 -0.00064
Br16 0.00003 0.00028 0.00066
Br17 -0.00016 0.00010 -0.00133
Br18 0.00027 -0.00009 -0.00013
Br19 -0.00501 -0.00420 -0.00528
Br20 -0.00085 -0.00115 -0.00047
Br21 -0.00100 -0.00035 0.00008
Br22 0.00066 0.00093 -0.00101
Br23 -0.00004 -0.00059 -0.00014
Br24 0.00025 -0.00016 -0.00049
Br25 -0.00220 0.00068 -0.00190
Br26 0.00115 0.00041 0.00111
Br27 -0.00001 -0.00015 -0.00042
Br28 0.00069 -0.00176 -0.00291
Np1 -0.00252 0.00034 -0.00117
Np2 -0.00255 -0.00009 -0.00266
Np3 0.00261 -0.00191 0.00308
Np4 -0.00018 0.00496 -0.00081
Np5 0.00493 -0.00164 -0.00326

K3 moved by 0.01499 0.00056 -0.00004; energy -155672.469090
K1 0.00016 -0.00045 0.00013
K2 0.00019 -0.00023 -0.00023
K3 -0.01059 0.00249 -0.00676
Br1 -0.00055 0.00113 0.00030
Br2 0.00137 0.00034 0.00028
Br3 0.00038 0.00206 0.00021
Br4 0.00343 0.00062 -0.00090
Br5 -0.00042 0.00116 0.00057
Br6 0.00558 -0.00615 0.00261
Br7 -0.00024 -0.00034 -0.00017
Br8 0.00066 -0.00042 -0.00004
Br9 -0.00127 0.00005 -0.00006
Br10 0.00060 0.00044 -0.00048
Br11 -0.00068 0.00193 0.00017
Br12 0.00106 -0.00107 -0.00014
Br13 0.00009 0.00031 -0.00003
Br14 -0.00043 -0.00048 -0.00035
Br15 -0.00004 -0.00022 0.00021
Br16 0.00018 0.00012 0.00077
Br17 -0.00048 0.00002 -0.00039
Br18 0.00024 0.00014 -0.00079
Br19 0.00023 0.00049 -0.00041
Br20 -0.00029 -0.00108 -0.00024
Br21 -0.00075 0.00003 0.00007
Br22 0.00010 0.00051 -0.00069
Br23 -0.00018 -0.00095 -0.00151
Br24 -0.00009 -0.00057 -0.00014
Br25 -0.00057 -0.00047 0.00043
Br26 0.00048 0.00036 0.00076
Br27 0.00066 -0.00001 0.00015
Br28 0.00017 -0.00041 0.00006
Np1 0.00087 0.00036 0.00336
Np2 -0.00103 0.00048 -0.00052
Np3 0.00140 -0.00045 0.00002
Np4 -0.00032 -0.00002 0.00236
Np5 0.00004 0.00028 0.00142

K3 moved by -0.01499 -0.00056 0.00004; energy -155672.469096
K1 0.00018 -0.00049 0.00000
K2 0.00012 -0.00019 -0.00027
K3 0.01012 -0.00213 0.00765
Br1 0.00022 0.00036 -0.00012
Br2 0.00095 -0.00011 -0.00017
Br3 -0.00018 -0.00185 0.00051
Br4 -0.00310 -0.00052 -0.00113
Br5 -0.00038 0.00101 0.00102
Br6 -0.00533 0.00643 -0.00203
Br7 0.00070 -0.00008 0.00005
Br8 0.00059 -0.00052 -0.00003
Br9 -0.00088 0.00036 0.00029
Br10 0.00055 0.00045 -0.00047
Br11 0.00044 -0.00132 0.00086
Br12 0.00109 -0.00104 0.00038
Br13 -0.00008 0.00029 -0.00001
Br14 -0.00045 0.00005 0.00020
Br15 -0.00025 -0.00019 0.00058
Br16 0.00015 0.00017 0.00089
Br17 -0.00052 0.00018 -0.00033
Br18 0.00034 0.00011 -0.00070
Br19 0.00032 0.00008 -0.00003
Br20 -0.00038 -0.00123 -0.00021
Br21 -0.00063 0.00002 0.00003
Br22 0.00019 0.00054 -0.00069
Br23 -0.00046 0.00105 0.00126
Br24 -0.00021 -0.00020 -0.00053
Br25 -0.00059 -0.00043 0.00045
Br26 0.00046 0.00021 0.00059
Br27 0.00012 0.00011 -0.00022
Br28 0.00021 -0.00048 0.00014
Np1 -0.00552 -0.00001 -0.00479
Np2 -0.00189 -0.00034 -0.00064
Np3 0.00137 -0.00031 -0.00045
Np4 0.00244 -0.00052 -0.00310
Np5 0.00027 0.00052 0.00102

K3 moved by 0.00387 0.01449 0.00043; energy -155672.468997
K1 0.00014 -0.00059 0.00054
K2 0.00016 -0.00021 -0.00040
K3 0.00000 -0.02395 0.00170
Br1 -0.00011 0.00106 0.00008
Br2 0.00203 -0.00006 -0.00036
Br3 0.00009 0.00542 -0.00076
Br4 0.00071 0.00212 0.00033
Br5 -0.00054 0.00135 0.00049
Br6 -0.00529 0.00568 -0.00068
Br7 -0.00001 -0.00098 -0.00042
Br8 0.00061 -0.00048 0.00008
Br9 -0.00058 0.00048 0.00035
Br10 0.00075 0.00024 -0.00044
Br11 -0.00102 0.01156 -0.00483
Br12 0.00110 -0.00097 -0.00047
Br13 -0.00005 -0.00012 0.00009
Br14 0.00007 -0.00057 -0.00001
Br15 -0.00022 -0.00019 0.00075
Br16 0.00021 0.00008 0.00063
Br17 -0.00050 0.00006 -0.00036
Br18 0.00078 -0.00026 -0.00143
Br19 0.00038 -0.00005 -0.00004
Br20 -0.00029 -0.00106 -0.00022
Br21 -0.00125 -0.00016 0.00070
Br22 0.00012 0.00055 -0.00078
Br23 -0.00127 0.00176 0.00249
Br24 -0.00039 -0.00063 -0.00054
Br25 -0.00055 -0.00051 0.00055
Br26 -0.00030 -0.00017 0.00032
Br27 0.00016 -0.00035 0.00032
Br28 0.00015 -0.00044 0.00000
Np1 0.00094 -0.00385 0.00356
Np2 0.00091 0.00634 0.00265
Np3 0.00142 -0.00060 0.00030
Np4 0.00153 -0.00160 -0.00500
Np5 0.00015 0.00107 0.00081

K3 moved by -0.00387 -0.01449 -0.00043; energy -155672.469000
K1 0.00020 -0.00036 -0.00041
K2 0.00015 -0.00021 -0.00009
K3 -0.00048 0.02356 -0.00071
Br1 -0.00024 0.00042 0.00010
Br2 0.00030 0.00029 0.00048
Br3 0.00001 -0.00545 0.00140
Br4 -0.00032 -0.00213 -0.00229
Br5 -0.00026 0.00082 0.00108
Br6 0.00557 -0.00528 0.00124
Br7 0.00046 0.00057 0.00028
Br8 0.00064 -0.00047 -0.00015
Br9 -0.00156 -0.00009 -0.00012
Br10 0.00040 0.00064 -0.00052
Br11 0.00084 -0.01010 0.00564
Br12 0.00106 -0.00115 0.00070
Br13 0.00008 0.00072 -0.00012
Br14 -0.00094 0.00014 -0.00013
Br15 -0.00005 -0.00024 0.00005
Br16 0.00012 0.00020 0.00103
Br17 -0.00050 0.00014 -0.00035
Br18 -0.00019 0.00049 -0.00006
Br19 0.00018 0.00062 -0.00044
Br20 -0.00038 -0.00124 -0.00023
Br21 -0.00014 0.00022 -0.00059
Br22 0.00017 0.00050 -0.00060
Br23 0.00061 -0.00166 -0.00268
Br24 0.00009 -0.00014 -0.00014
Br25 -0.00060 -0.00039 0.00034
Br26 0.00123 0.00073 0.00103
Br27 0.00062 0.00046 -0.00041
Br28 0.00023 -0.00045 0.00020
Np1 -0.00564 0.00433 -0.00490
Np2 -0.00379 -0.00615 -0.00378
Np3 0.00135 -0.00016 -0.00072
Np4 0.00061 0.00108 0.00426
Np5 0.00017 -0.00025 0.00162

K3 moved by 0.00016 0.00441 0.01433; energy -155672.468901
K1 0.00039 0.00010 0.00082
K2 0.00020 -0.00027 0.00018
K3 -0.00635 -0.00321 -0.03689
Br1 -0.00177 0.00289 -0.00020
Br2 0.00309 -0.00218 0.01243
Br3 0.00067 0.00197 0.00091
Br4 -0.00030 0.00042 0.00005
Br5 -0.00055 0.00137 -0.00056
Br6 0.00043 -0.00027 0.00231
Br7 0.00076 -0.00149 0.00048
Br8 0.00076 -0.00035 -0.00030
Br9 -0.00160 0.00048 -0.00030
Br10 0.00070 0.00021 -0.00064
Br11 0.00002 0.00146 0.00024
Br12 0.00099 -0.00109 -0.00142
Br13 0.00010 0.00023 0.00009
Br14 0.00000 -0.00074 -0.00081
Br15 0.00020 -0.00011 -0.00067
Br16 0.00042 -0.00025 0.00015
Br17 -0.00021 -0.00092 -0.00063
Br18 0.00039 -0.00035 -0.00048
Br19 -0.00001 0.00109 -0.00054
Br20 -0.00011 -0.00048 -0.00031
Br21 -0.00094 -0.00029 0.00045
Br22 -0.00004 0.00061 -0.00099
Br23 -0.00273 0.00489 0.01436
Br24 -0.00024 -0.00132 -0.00003
Br25 -0.00086 -0.00046 0.00023
Br26 0.00064 0.00061 0.00092
Br27 0.00091 0.00019 -0.00018
Br28 0.00003 -0.00024 -0.00026
Np1 0.00195 0.00139 0.00536
Np2 -0.00220 0.00244 -0.00247
Np3 0.00106 -0.00070 0.00218
Np4 0.00359 -0.00637 0.00402
Np5 0.00062 0.00075 0.00253

K3 moved by -0.00016 -0.00441 -0.01433; energy -155672.468890
K1 -0.00005 -0.00105 -0.00069
K2 0.00010 -0.00015 -0.00068
K3 0.00624 0.00329 0.03753
Br1 0.00145 -0.00142 0.00038
Br2 -0.00086 0.00249 -0.01315
Br3 -0.00049 -0.00180 -0.00019
Br4 0.00066 -0.00043 -0.00200
Br5 -0.00024 0.00080 0.00212
Br6 -0.00034 0.00074 -0.00183
Br7 -0.00028 0.00110 -0.00059
Br8 0.00051 -0.00061 0.00021
Br9 -0.00055 -0.00008 0.00049
Br10 0.00046 0.00069 -0.00033
Br11 -0.00025 -0.00089 0.00081
Br12 0.00116 -0.00102 0.00165
Br13 -0.00009 0.00040 -0.00012
Br14 -0.00088 0.00028 0.00066
Br15 -0.00048 -0.00022 0.00142
Br16 -0.00008 0.00053 0.00150
Br17 -0.00078 0.00113 -0.00008
Br18 0.00022 0.00061 -0.00098
Br19 0.00055 -0.00049 0.00014
Br20 -0.00056 -0.00183 -0.00014
Br21 -0.00044 0.00032 -0.00036
Br22 0.00033 0.00044 -0.00038
Br23 0.00199 -0.00464 -0.01362
Br24 -0.00006 0.00054 -0.00064
Br25 -0.00030 -0.00044 0.00067
Br26 0.00029 -0.00002 0.00042
Br27 -0.00013 -0.00009 0.00013
Br28 0.00034 -0.00065 0.00046
Np1 -0.00670 -0.00098 -0.00671
Np2 -0.00073 -0.00228 0.00129
Np3 0.00171 -0.00005 -0.00260
Np4 -0.00142 0.00573 -0.00469
Np5 -0.00030 0.00003 -0.00012

Br1 moved by 0.01499 0.00056 -0.00004; energy -155672.468632
K1 0.00026 -0.00050 0.00039
K2 0.00027 -0.00063 -0.00047
K3 -0.00058 0.00027 -0.00128
Br1 -0.07101 -0.02763 0.00131
Br2 0.00598 0.00123 0.00031
Br3 0.00993 -0.00460 0.00290
Br4 -0.00192 0.00339 0.00390
Br5 -0.00155 0.00349 -0.00491
Br6 0.00031 -0.00028 0.00049
Br7 -0.00031 0.00057 -0.00019
Br8 0.00052 -0.00035 0.00036
Br9 -0.00090 0.00013 0.00021
Br10 0.00100 0.00164 0.00035
Br11 0.00023 0.00175 0.00118
Br12 0.00407 -0.00130 -0.00684
Br13 0.00005 0.00056 -0.00019
Br14 -0.00122 0.00076 0.00142
Br15 -0.00033 0.00021 0.00017
Br16 0.00043 -0.00021 -0.00018
Br17 0.00035 -0.00050 0.00046
Br18 -0.00022 0.00064 -0.00100
Br19 0.00030 0.00016 -0.00020
Br20 0.00074 0.00007 -0.00044
Br21 -0.00106 0.00039 -0.00082
Br22 -0.00082 -0.00007 -0.00055
Br23 -0.00017 -0.00016 0.00011
Br24 0.00576 -0.00673 -0.00098
Br25 -0.00084 0.00085 0.00112
Br26 0.00024 0.00003 0.00068
Br27 0.00033 0.00007 -0.00004
Br28 -0.00027 0.00007 -0.00068
Np1 0.04873 0.03214 -0.00014
Np2 -0.00022 -0.00211 -0.00007
Np3 0.00190 -0.00086 0.00551
Np4 0.00077 0.00011 -0.00055
Np5 -0.00076 -0.00261 -0.00132

Br1 moved by -0.01499 -0.00056 0.00004; energy -155672.468650
K1 0.00008 -0.00044 -0.00026
K2 0.00003 0.00020 -0.00003
K3 0.00019 -0.00020 0.00205
Br1 0.06805 0.02754 -0.00128
Br2 -0.00371 -0.00082 -0.00028
Br3 -0.00980 0.00476 -0.00190
Br4 0.00221 -0.00335 -0.00575
Br5 0.00071 -0.00130 0.00642
Br6 -0.00018 0.00078 -0.00003
Br7 0.00076 -0.00097 0.00007
Br8 0.00075 -0.00059 -0.00045
Br9 -0.00126 0.00027 0.00001
Br10 0.00012 -0.00073 -0.00131
Br11 -0.00046 -0.00111 -0.00017
Br12 -0.00187 -0.00080 0.00693
Br13 -0.00004 0.00004 0.00016
Br14 0.00035 -0.00118 -0.00162
Br15 0.00004 -0.00061 0.00061
Br16 -0.00010 0.00049 0.00183
Br17 -0.00136 0.00070 -0.00118
Br18 0.00080 -0.00041 -0.00049
Br19 0.00026 0.00042 -0.00024
Br20 -0.00139 -0.00237 -0.00001
Br21 -0.00030 -0.00034 0.00093
Br22 0.00109 0.00111 -0.00081
Br23 -0.00050 0.00028 -0.00030
Br24 -0.00595 0.00546 0.00024
Br25 -0.00030 -0.00178 -0.00024
Br26 0.00071 0.00053 0.00067
Br27 0.00046 0.00003 -0.00003
Br28 0.00064 -0.00096 0.00087
Np1 -0.05077 -0.02982 -0.00117
Np2 -0.00267 0.00226 -0.00107
Np3 0.00088 0.00010 -0.00588
Np4 0.00137 -0.00066 -0.00017
Np5 0.00116 0.00346 0.00386

Br1 moved by 0.00387 0.01449 0.00043; energy -155672.468832
K1 0.00011 -0.00039 -0.00015
K2 0.00013 -0.00014 -0.00033
K3 0.00008 0.00026 0.00205
Br1 -0.04426 -0.03566 0.00075
Br2 0.01127 0.01269 -0.00317
Br3 0.00469 -0.00150 0.00094
Br4 0.00198 0.00314 0.00100
Br5 0.00107 0.00461 -0.00166
Br6 -0.00018 0.00080 -0.00001
Br7 0.00033 -0.00030 0.00000
Br8 0.00105 -0.00061 -0.00036
Br9 -0.00122 0.00022 0.00002
Br10 0.00048 0.00158 -0.00020
Br11 -0.00041 -0.00057 0.00020
Br12 0.00218 -0.00140 -0.00157
Br13 -0.00049 0.00012 0.00026
Br14 -0.00009 -0.00001 -0.00280
Br15 -0.00009 -0.00035 0.00069
Br16 0.00004 0.00027 0.00097
Br17 -0.00098 0.00003 -0.00093
Br18 0.00069 -0.00027 -0.00071
Br19 0.00027 0.00040 -0.00023
Br20 -0.00004 -0.00109 -0.00010
Br21 -0.00028 -0.00039 0.00046
Br22 -0.00013 0.00029 -0.00038
Br23 -0.00040 0.00003 -0.00013
Br24 -0.00222 -0.00266 -0.00165
Br25 0.00057 -0.00286 0.00011
Br26 0.00057 0.00031 0.00067
Br27 0.00049 0.00004 -0.00001
Br28 0.00022 -0.00056 0.00019
Np1 0.02172 0.01871 0.00107
Np2 -0.00191 0.00083 -0.00054
Np3 0.00168 -0.00037 -0.00011
Np4 0.00118 -0.00040 -0.00042
Np5 0.00190 0.00518 0.00610

Br1 moved by -0.00387 -0.01449 -0.00043; energy -155672.468821
K1 0.00023 -0.00055 0.00027
K2 0.00017 -0.00028 -0.00016
K3 -0.00048 -0.00017 -0.00128
Br1 0.04221 0.03584 -0.00053
Br2 -0.00943 -0.01213 0.00321
Br3 -0.00441 0.00166 -0.00009
Br4 -0.00161 -0.00306 -0.00286
Br5 -0.00183 -0.00235 0.00314
Br6 0.00030 -0.00029 0.00045
Br7 0.00013 -0.00011 -0.00013
Br8 0.00023 -0.00033 0.00027
Br9 -0.00093 0.00019 0.00017
Br10 0.00063 -0.00074 -0.00079
Br11 0.00018 0.00123 0.00080
Br12 -0.00006 -0.00075 0.00177
Br13 0.00052 0.00048 -0.00030
Br14 -0.00077 -0.00044 0.00267
Br15 -0.00017 -0.00006 0.00010
Br16 0.00030 0.00001 0.00069
Br17 -0.00004 0.00019 0.00021
Br18 -0.00010 0.00051 -0.00076
Br19 0.00030 0.00018 -0.00023
Br20 -0.00063 -0.00122 -0.00036
Br21 -0.00110 0.00044 -0.00036
Br22 0.00040 0.00075 -0.00097
Br23 -0.00029 0.00009 -0.00004
Br24 0.00197 0.00178 0.00095
Br25 -0.00174 0.00198 0.00076
Br26 0.00037 0.00026 0.00069
Br27 0.00029 0.00006 -0.00004
Br28 0.00015 -0.00033 0.00001
Np1 -0.02431 -0.01719 -0.00244
Np2 -0.00098 -0.00069 -0.00061
Np3 0.00111 -0.00036 -0.00028
Np4 0.00095 -0.00015 -0.00029
Np5 -0.00157 -0.00444 -0.00365

Br1 moved by 0.00016 0.00441 0.01433; energy -155672.469068
K1 0.00014 -0.00046 -0.00013
K2 0.00012 -0.00014 -0.00034
K3 0.00012 0.00003 0.00074
Br1 -0.00744 -0.00761 -0.01204
Br2 0.00466 0.00393 0.00060
Br3 -0.00022 -0.00035 0.00157
Br4 0.00217 0.00213 -0.00044
Br5 -0.00074 0.00089 0.00066
Br6 -0.00007 0.00035 0.00101
Br7 0.00029 -0.00026 -0.00003
Br8 0.00082 -0.00070 -0.00024
Br9 -0.00109 0.00023 0.00014
Br10 0.00067 0.00120 -0.00020
Br11 -0.00013 0.00013 0.00051
Br12 -0.00072 -0.00194 0.00097
Br13 -0.00008 0.00033 0.00004
Br14 0.00008 -0.00036 -0.00111
Br15 -0.00020 -0.00027 0.00067
Br16 0.00007 0.00028 0.00099
Br17 -0.00072 0.00015 -0.00060
Br18 0.00046 -0.00003 -0.00067
Br19 0.00028 0.00023 -0.00016
Br20 -0.00037 -0.00128 -0.00010
Br21 -0.00033 -0.00006 0.00016
Br22 -0.00006 0.00017 0.00113
Br23 -0.00035 0.00011 -0.00007
Br24 -0.00143 -0.00114 0.00082
Br25 0.00000 -0.00159 0.00034
Br26 0.00054 0.00035 0.00066
Br27 0.00040 0.00005 -0.00005
Br28 0.00028 -0.00060 0.00025
Np1 0.00127 0.00415 0.00364
Np2 -0.00181 0.00014 -0.00051
Np3 0.00147 -0.00021 -0.00071
Np4 0.00127 -0.00038 -0.00088
Np5 0.00061 0.00253 0.00337

Br1 moved by -0.00016 -0.00441 -0.01433; energy -155672.469058
K1 0.00019 -0.00049 0.00025
K2 0.00018 -0.00028 -0.00016
K3 -0.00051 0.00004 0.00003
Br1 0.00726 0.00920 0.01242
Br2 -0.00247 -0.00373 -0.00056
Br3 0.00043 0.00059 -0.00081
Br4 -0.00177 -0.00206 -0.00148
Br5 -0.00007 0.00127 0.00093
Br6 0.00022 0.00015 -0.00051
Br7 0.00016 -0.00015 -0.00010
Br8 0.00044 -0.00024 0.00016
Br9 -0.00106 0.00015 0.00009
Br10 0.00045 -0.00034 -0.00077
Br11 -0.00010 0.00052 0.00049
Br12 0.00290 -0.00018 -0.00077
Br13 0.00010 0.00026 -0.00008
Br14 -0.00095 -0.00008 0.00097
Br15 -0.00010 -0.00013 0.00012
Br16 0.00026 0.00001 0.00067
Br17 -0.00029 0.00006 -0.00012
Br18 0.00012 0.00027 -0.00082
Br19 0.00025 0.00033 -0.00028
Br20 -0.00030 -0.00103 -0.00035
Br21 -0.00104 0.00011 -0.00006
Br22 0.00034 0.00090 -0.00258
Br23 -0.00030 0.00004 -0.00012
Br24 0.00113 0.00033 -0.00155
Br25 -0.00115 0.00069 0.00054
Br26 0.00040 0.00022 0.00069
Br27 0.00037 0.00008 -0.00002
Br28 0.00009 -0.00029 -0.00004
Np1 -0.00603 -0.00380 -0.00508
Np2 -0.00108 0.00002 -0.00065
Np3 0.00130 -0.00054 0.00027
Np4 0.00087 -0.00019 0.00015
Np5 -0.00026 -0.00172 -0.00088

Br2 moved by 0.01499 0.00056 -0.00004; energy -155672.468674
K1 0.00008 -0.00044 -0.00032
K2 0.00002 0.00010 -0.00007
K3 -0.00001 0.00081 0.00206
Br1 0.00442 0.01066 0.00084
Br2 -0.06557 -0.03353 0.00664
Br3 -0.00199 0.00608 -0.00511
Br4 0.00697 -0.00332 -0.00688
Br5 0.00951 -0.00014 0.00406
Br6 -0.00008 0.00065 -0.00026
Br7 0.00077 -0.00096 0.00011
Br8 0.00095 -0.00050 -0.00043
Br9 -0.00126 0.00025 0.00002
Br10 0.00041 0.00060 -0.00071
Br11 -0.00003 0.00001 0.00067
Br12 0.00226 0.00158 0.00766
Br13 0.00025 0.00014 -0.00001
Br14 0.00018 -0.00051 -0.00179
Br15 -0.00002 -0.00047 0.00057
Br16 -0.00005 0.00041 0.00177
Br17 -0.00110 0.00043 -0.00106
Br18 0.00066 -0.00032 -0.00042
Br19 0.00024 0.00047 -0.00026
Br20 -0.00144 -0.00230 -0.00031
Br21 -0.00017 -0.00055 0.00111
Br22 0.00089 0.00100 -0.00024
Br23 -0.00040 0.00013 -0.00006
Br24 0.00046 -0.00620 -0.00065
Br25 -0.00023 -0.00198 -0.00027
Br26 0.00074 0.00058 0.00071
Br27 0.00047 0.00004 -0.00003
Br28 0.00060 -0.00097 0.00082
Np1 0.04098 0.02318 -0.00573
Np2 -0.00263 0.00126 -0.00171
Np3 0.00155 0.00129 -0.00517
Np4 0.00121 -0.00047 0.00001
Np5 0.00137 0.00299 0.00444

Br2 moved by -0.01499 -0.00056 0.00004; energy -155672.468623
K1 0.00026 -0.00050 0.00045
K2 0.00028 -0.00051 -0.00044
K3 -0.00038 -0.00077 -0.00132
Br1 -0.00460 -0.00927 -0.00066
Br2 0.07082 0.03601 -0.00686
Br3 0.00233 -0.00589 0.00596
Br4 -0.00670 0.00341 0.00515
Br5 -0.01023 0.00240 -0.00279
Br6 0.00021 -0.00014 0.00073
Br7 -0.00032 0.00057 -0.00024
Br8 0.00031 -0.00044 0.00036
Br9 -0.00089 0.00015 0.00021
Br10 0.00074 0.00029 -0.00024
Br11 -0.00022 0.00061 0.00031
Br12 -0.00008 -0.00372 -0.00753
Br13 -0.00025 0.00045 -0.00001
Br14 -0.00105 0.00007 0.00161
Br15 -0.00026 0.00007 0.00023
Br16 0.00039 -0.00012 -0.00012
Br17 0.00009 -0.00023 0.00034
Br18 -0.00007 0.00055 -0.00107
Br19 0.00033 0.00011 -0.00019
Br20 0.00081 0.00001 -0.00012
Br21 -0.00121 0.00061 -0.00102
Br22 -0.00061 0.00004 -0.00113
Br23 -0.00028 -0.00001 -0.00013
Br24 -0.00075 0.00530 -0.00006
Br25 -0.00090 0.00104 0.00117
Br26 0.00020 -0.00002 0.00063
Br27 0.00032 0.00006 -0.00004
Br28 -0.00023 0.00009 -0.00063
Np1 -0.04889 -0.02484 0.00473
Np2 -0.00027 -0.00109 0.00059
Np3 0.00119 -0.00206 0.00483
Np4 0.00094 -0.00008 -0.00075
Np5 -0.00102 -0.00214 -0.00196

Br2 moved by 0.00387 0.01449 0.00043; energy -155672.468725
K1 0.00015 -0.00047 -0.00003
K2 0.00013 -0.00027 -0.00043
K3 0.00008 0.00006 -0.00107
Br1 0.00165 0.01531 0.00044
Br2 -0.04697 -0.04917 0.00707
Br3 0.00161 0.00529 -0.00323
Br4 0.00139 -0.00277 -0.00297
Br5 0.00303 -0.00041 0.00040
Br6 0.00012 0.00015 0.00039
Br7 0.00039 -0.00040 -0.00003
Br8 0.00079 -0.00052 -0.00008
Br9 -0.00105 0.00023 0.00012
Br10 0.00047 0.00044 -0.00048
Br11 0.00051 0.00209 0.00196
Br12 0.00454 0.00256 0.00584
Br13 0.00018 0.00035 -0.00008
Br14 -0.00052 -0.00011 -0.00028
Br15 -0.00020 -0.00012 0.00042
Br16 0.00020 0.00009 0.00101
Br17 -0.00043 -0.00008 -0.00023
Br18 0.00022 0.00013 -0.00059
Br19 0.00028 0.00029 -0.00018
Br20 -0.00071 -0.00124 -0.00093
Br21 -0.00059 0.00007 -0.00012
Br22 0.00058 0.00052 -0.00081
Br23 -0.00029 -0.00001 0.00012
Br24 0.00018 -0.00235 -0.00062
Br25 0.00036 0.00103 -0.00022
Br26 0.00056 0.00042 0.00074
Br27 0.00038 0.00004 -0.00001
Br28 0.00023 -0.00050 0.00021
Np1 0.03313 0.02785 -0.00537
Np2 -0.00205 -0.00060 -0.00115
Np3 0.00090 0.00148 -0.00098
Np4 0.00109 -0.00017 -0.00060
Np5 -0.00036 0.00081 0.00177

Br2 moved by -0.00387 -0.01449 -0.00043; energy -155672.468705
K1 0.00019 -0.00048 0.00015
K2 0.00018 -0.00013 -0.00008
K3 -0.00046 0.00002 0.00181
Br1 -0.00177 -0.01392 -0.00023
Br2 0.05129 0.05045 -0.00724
Br3 -0.00141 -0.00515 0.00408
Br4 -0.00099 0.00281 0.00106
Br5 -0.00378 0.00258 0.00113
Br6 0.00000 0.00037 0.00008
Br7 0.00006 -0.00001 -0.00009
Br8 0.00047 -0.00044 0.00001
Br9 -0.00111 0.00018 0.00009
Br10 0.00068 0.00044 -0.00048
Br11 -0.00074 -0.00140 -0.00092
Br12 -0.00247 -0.00478 -0.00574
Br13 -0.00016 0.00025 0.00004
Br14 -0.00035 -0.00033 0.00011
Br15 -0.00008 -0.00029 0.00038
Br16 0.00013 0.00020 0.00064
Br17 -0.00057 0.00027 -0.00048
Br18 0.00036 0.00011 -0.00090
Br19 0.00029 0.00029 -0.00027
Br20 0.00005 -0.00106 0.00048
Br21 -0.00079 -0.00001 0.00023
Br22 -0.00030 0.00052 -0.00056
Br23 -0.00040 0.00013 -0.00030
Br24 -0.00045 0.00147 -0.00006
Br25 -0.00145 -0.00188 0.00108
Br26 0.00038 0.00015 0.00061
Br27 0.00041 0.00006 -0.00005
Br28 0.00014 -0.00038 -0.00001
Np1 -0.04008 -0.02823 0.00429
Np2 -0.00084 0.00076 0.00001
Np3 0.00186 -0.00224 0.00057
Np4 0.00106 -0.00039 -0.00014
Np5 0.00064 0.00006 0.00072

Br2 moved by 0.00016 0.00441 0.01433; energy -155672.468965
K1 0.00017 -0.00054 -0.00004
K2 0.00016 -0.00022 -0.00031
K3 0.00018 -0.00093 0.01314
Br1 0.00047 0.00134 0.00172
Br2 -0.00328 -0.00662 -0.02669
Br3 -0.00169 -0.00219 0.00034
Br4 -0.00253 -0.00115 -0.00052
Br5 -0.00113 0.00038 0.00140
Br6 0.00021 0.00003 0.00057
Br7 0.00018 -0.00012 -0.00008
Br8 0.00065 -0.00027 -0.00009
Br9 -0.00100 0.00022 0.00018
Br10 0.00048 0.00048 -0.00040
Br11 0.00026 0.00188 0.00160
Br12 0.00520 0.00287 0.00348
Br13 0.00001 0.00034 0.00002
Br14 -0.00072 0.00001 0.00028
Br15 -0.00018 -0.00022 0.00060
Br16 0.00014 0.00017 0.00093
Br17 -0.00051 0.00029 -0.00029
Br18 0.00012 0.00023 -0.00069
Br19 0.00035 0.00014 -0.00015
Br20 -0.00001 -0.00147 0.00104
Br21 -0.00077 0.00022 -0.00024
Br22 0.00055 0.00028 -0.00092
Br23 -0.00022 -0.00011 0.00053
Br24 -0.00027 0.00065 -0.00071
Br25 -0.00088 0.00017 0.00054
Br26 0.00045 0.00028 0.00070
Br27 0.00037 0.00004 -0.00003
Br28 0.00025 -0.00053 0.00017
Np1 0.00223 0.00467 0.00565
Np2 -0.00144 -0.00061 -0.00076
Np3 0.00095 0.00070 -0.00065
Np4 0.00100 0.00007 -0.00109
Np5 0.00026 -0.00049 0.00077

Br2 moved by -0.00016 -0.00441 -0.01433; energy -155672.468966
K1 0.00017 -0.00040 0.00016
K2 0.00015 -0.00019 -0.00019
K3 -0.00051 0.00091 -0.01161
Br1 -0.00077 0.00027 -0.00154
Br2 0.00539 0.00678 0.02609
Br3 0.00192 0.00245 0.00039
Br4 0.00286 0.00116 -0.00140
Br5 0.00035 0.00180 0.00021
Br6 -0.00006 0.00047 -0.00010
Br7 0.00027 -0.00028 -0.00004
Br8 0.00061 -0.00068 0.00001
Br9 -0.00116 0.00018 0.00005
Br10 0.00067 0.00041 -0.00055
Br11 -0.00049 -0.00120 -0.00057
Br12 -0.00315 -0.00514 -0.00333
Br13 0.00001 0.00026 -0.00006
Br14 -0.00015 -0.00045 -0.00044
Br15 -0.00011 -0.00018 0.00019
Br16 0.00020 0.00012 0.00073
Br17 -0.00050 -0.00008 -0.00043
Br18 0.00046 0.00000 -0.00080
Br19 0.00021 0.00043 -0.00030
Br20 -0.00066 -0.00082 -0.00155
Br21 -0.00061 -0.00016 0.00033
Br22 -0.00027 0.00077 -0.00046
Br23 -0.00045 0.00024 -0.00071
Br24 -0.00001 -0.00147 0.00003
Br25 -0.00028 -0.00106 0.00034
Br26 0.00049 0.00028 0.00065
Br27 0.00040 0.00007 -0.00006
Br28 0.00013 -0.00036 0.00004
Np1 -0.00669 -0.00410 -0.00698
Np2 -0.00146 0.00077 -0.00039
Np3 0.00180 -0.00147 0.00021
Np4 0.00114 -0.00062 0.00035
Np5 0.00008 0.00130 0.00169

Br3 moved by 0.01499 0.00056 -0.00004; energy -155672.468893
K1 0.00015 -0.00056 -0.00015
K2 0.00011 -0.00010 -0.00048
K3 0.00016 0.00019 0.00104
Br1 0.00950 0.00290 -0.00112
Br2 -0.00085 0.00251 -0.00267
Br3 -0.03811 0.02529 -0.02858
Br4 0.00168 -0.00397 -0.00248
Br5 0.00118 -0.00103 0.00426
Br6 0.00107 0.00030 0.00139
Br7 0.00035 -0.00044 -0.00007
Br8 0.00058 -0.00058 -0.00005
Br9 -0.00100 0.00032 0.00030
Br10 0.00064 0.00049 -0.00048
Br11 -0.00014 0.00029 0.00026
Br12 0.00059 -0.00019 0.00205
Br13 0.00024 0.00034 -0.00018
Br14 0.00085 0.00197 -0.00065
Br15 -0.00027 -0.00021 0.00088
Br16 0.00007 0.00029 0.00122
Br17 -0.00065 0.00045 -0.00037
Br18 0.00023 0.00011 -0.00066
Br19 0.00034 0.00010 0.00000
Br20 -0.00064 -0.00153 -0.00016
Br21 -0.00079 0.00000 -0.00028
Br22 0.00033 0.00058 -0.00055
Br23 -0.00030 0.00020 0.00020
Br24 0.00168 0.00203 0.00140
Br25 -0.00034 -0.00055 0.00046
Br26 0.00036 0.00016 0.00081
Br27 0.00073 -0.00003 -0.00001
Br28 0.00037 -0.00069 0.00047
Np1 0.02084 -0.02938 0.02766
Np2 -0.00123 0.00104 -0.00041
Np3 0.00147 -0.00023 -0.00209
Np4 0.00121 -0.00059 -0.00212
Np5 -0.00043 0.00052 0.00115

Br3 moved by -0.01499 -0.00056 0.00004; energy -155672.468890
K1 0.00019 -0.00038 0.00027
K2 0.00019 -0.00032 -0.00002
K3 -0.00053 -0.00009 -0.00023
Br1 -0.00970 -0.00133 0.00113
Br2 0.00318 -0.00228 0.00272
Br3 0.03819 -0.02570 0.03009
Br4 -0.00132 0.00401 0.00055
Br5 -0.00197 0.00318 -0.00266
Br6 -0.00090 0.00020 -0.00088
Br7 0.00010 0.00004 -0.00006
Br8 0.00068 -0.00036 -0.00003
Br9 -0.00115 0.00007 -0.00006
Br10 0.00052 0.00040 -0.00047
Br11 -0.00009 0.00036 0.00074
Br12 0.00157 -0.00194 -0.00181
Br13 -0.00021 0.00025 0.00013
Br14 -0.00177 -0.00246 0.00052
Br15 -0.00004 -0.00017 -0.00010
Br16 0.00026 -0.00001 0.00044
Br17 -0.00036 -0.00024 -0.00035
Br18 0.00035 0.00013 -0.00082
Br19 0.00020 0.00047 -0.00043
Br20 -0.00003 -0.00078 -0.00029
Br21 -0.00060 0.00007 0.00038
Br22 -0.00004 0.00047 -0.00083
Br23 -0.00036 -0.00007 -0.00040
Br24 -0.00200 -0.00285 -0.00211
Br25 -0.00081 -0.00035 0.00042
Br26 0.00058 0.00040 0.00055
Br27 0.00005 0.00014 -0.00007
Br28 0.00000 -0.00020 -0.00026
Np1 -0.02551 0.03043 -0.02966
Np2 -0.00165 -0.00089 -0.00072
Np3 0.00129 -0.00053 0.00165
Np4 0.00094 0.00003 0.00139
Np5 0.00074 0.00028 0.00130

Br3 moved by 0.00387 0.01449 0.00043; energy -155672.468766
K1 0.00017 -0.00043 0.00020
K2 0.00019 -0.00033 -0.00013
K3 0.00166 0.00510 0.00100
Br1 -0.00204 0.00092 -0.00046
Br2 0.00604 0.00451 -0.00425
Br3 0.01690 -0.06162 0.03961
Br4 -0.00362 0.00501 -0.00059
Br5 -0.00136 0.00354 -0.00275
Br6 0.00039 0.00009 -0.00023
Br7 0.00001 0.00018 -0.00010
Br8 0.00055 -0.00056 0.00012
Br9 -0.00110 0.00006 0.00004
Br10 0.00080 0.00025 -0.00061
Br11 -0.00003 0.00112 0.00083
Br12 0.00185 -0.00228 -0.00189
Br13 -0.00018 0.00046 0.00001
Br14 0.00194 0.00335 -0.00143
Br15 -0.00013 -0.00010 0.00000
Br16 0.00025 0.00002 0.00048
Br17 -0.00016 -0.00001 -0.00001
Br18 0.00039 0.00014 -0.00076
Br19 0.00023 0.00037 -0.00032
Br20 -0.00005 -0.00081 -0.00033
Br21 -0.00046 0.00054 0.00055
Br22 -0.00007 0.00047 -0.00081
Br23 -0.00022 -0.00028 0.00001
Br24 0.00303 0.00244 0.00173
Br25 -0.00101 -0.00021 0.00057
Br26 0.00064 0.00044 0.00060
Br27 0.00014 0.00015 -0.00012
Br28 0.00002 -0.00021 -0.00022
Np1 -0.02566 0.03919 -0.03257
Np2 -0.00145 -0.00127 -0.00064
Np3 0.00128 -0.00042 0.00161
Np4 0.00098 0.00032 0.00065
Np5 0.00005 -0.00013 0.00026

Br3 moved by -0.00387 -0.01449 -0.00043; energy -155672.468763
K1 0.00016 -0.00052 -0.00008
K2 0.00012 -0.00008 -0.00036
K3 -0.00189 -0.00474 -0.00010
Br1 0.00179 0.00056 0.00066
Br2 -0.00375 -0.00415 0.00419
Br3 -0.01577 0.06128 -0.03780
Br4 0.00390 -0.00494 -0.00136
Br5 0.00058 -0.00139 0.00437
Br6 -0.00025 0.00039 0.00069
Br7 0.00045 -0.00059 -0.00002
Br8 0.00071 -0.00038 -0.00020
Br9 -0.00106 0.00033 0.00019
Br10 0.00034 0.00065 -0.00034
Br11 -0.00020 -0.00048 0.00018
Br12 0.00031 0.00015 0.00215
Br13 0.00021 0.00013 -0.00006
Br14 -0.00293 -0.00391 0.00134
Br15 -0.00017 -0.00027 0.00078
Br16 0.00008 0.00027 0.00118
Br17 -0.00084 0.00020 -0.00072
Br18 0.00019 0.00010 -0.00073
Br19 0.00033 0.00022 -0.00012
Br20 -0.00062 -0.00150 -0.00012
Br21 -0.00092 -0.00050 -0.00046
Br22 0.00036 0.00058 -0.00056
Br23 -0.00046 0.00041 -0.00022
Br24 -0.00344 -0.00335 -0.00251
Br25 -0.00014 -0.00070 0.00032
Br26 0.00030 0.00012 0.00077
Br27 0.00064 -0.00004 0.00005
Br28 0.00036 -0.00069 0.00042
Np1 0.02009 -0.03829 0.03015
Np2 -0.00144 0.00143 -0.00049
Np3 0.00148 -0.00033 -0.00206
Np4 0.00116 -0.00089 -0.00135
Np5 0.00029 0.00093 0.00222

Br3 moved by 0.00016 0.00441 0.01433; energy -155672.468912
K1 0.00015 -0.00063 -0.00029
K2 0.00010 -0.00006 -0.00059
K3 0.00025 0.00053 0.00141
Br1 0.00089 0.00052 0.00120
Br2 -0.00236 -0.00096 -0.00036
Br3 -0.02169 0.02663 -0.04429
Br4 -0.00161 0.00132 -0.00653
Br5 0.00108 -0.00152 0.00460
Br6 0.00011 0.00039 0.00264
Br7 0.00030 -0.00041 -0.00007
Br8 0.00055 -0.00059 -0.00005
Br9 -0.00083 0.00039 0.00039
Br10 0.00064 0.00040 -0.00068
Br11 -0.00010 0.00047 0.00038
Br12 0.00167 -0.00193 0.00348
Br13 0.00022 0.00056 -0.00025
Br14 -0.00093 -0.00065 0.00042
Br15 -0.00034 -0.00025 0.00127
Br16 0.00001 0.00038 0.00143
Br17 -0.00075 0.00068 -0.00038
Br18 0.00010 0.00019 -0.00064
Br19 0.00043 -0.00009 0.00010
Br20 -0.00084 -0.00181 -0.00019
Br21 -0.00098 0.00111 -0.00001
Br22 0.00051 0.00059 -0.00052
Br23 -0.00032 0.00022 0.00039
Br24 0.00247 0.00269 0.00185
Br25 -0.00034 -0.00057 0.00044
Br26 0.00028 0.00014 0.00076
Br27 0.00065 -0.00007 0.00041
Br28 0.00049 -0.00086 0.00068
Np1 0.01923 -0.02775 0.03917
Np2 -0.00123 0.00069 -0.00061
Np3 0.00123 0.00058 -0.00311
Np4 0.00123 -0.00065 -0.00346
Np5 -0.00027 0.00032 0.00101

Br3 moved by -0.00016 -0.00441 -0.01433; energy -155672.468900
K1 0.00019 -0.00031 0.00042
K2 0.00021 -0.00035 0.00009
K3 -0.00059 -0.00038 -0.00059
Br1 -0.00118 0.00098 -0.00101
Br2 0.00466 0.00117 0.00043
Br3 0.02248 -0.02737 0.04534
Br4 0.00196 -0.00131 0.00460
Br5 -0.00187 0.00368 -0.00300
Br6 0.00006 0.00008 -0.00212
Br7 0.00015 0.00001 -0.00006
Br8 0.00071 -0.00035 -0.00002
Br9 -0.00131 -0.00002 -0.00015
Br10 0.00051 0.00050 -0.00027
Br11 -0.00013 0.00018 0.00062
Br12 0.00046 -0.00016 -0.00329
Br13 -0.00020 0.00004 0.00020
Br14 0.00006 0.00024 -0.00057
Br15 0.00001 -0.00011 -0.00050
Br16 0.00032 -0.00010 0.00023
Br17 -0.00025 -0.00048 -0.00034
Br18 0.00048 0.00005 -0.00085
Br19 0.00009 0.00066 -0.00051
Br20 0.00018 -0.00049 -0.00026
Br21 -0.00039 -0.00106 0.00011
Br22 -0.00022 0.00046 -0.00086
Br23 -0.00032 -0.00008 -0.00061
Br24 -0.00283 -0.00354 -0.00256
Br25 -0.00081 -0.00033 0.00045
Br26 0.00066 0.00042 0.00060
Br27 0.00013 0.00019 -0.00046
Br28 -0.00012 -0.00004 -0.00047
Np1 -0.02448 0.02916 -0.04088
Np2 -0.00166 -0.00054 -0.00051
Np3 0.00154 -0.00133 0.00267
Np4 0.00091 0.00008 0.00270
Np5 0.00060 0.00047 0.00142

Br4 moved by 0.01499 0.00056 -0.00004; energy -155672.468990
K1 0.00014 -0.00044 0.00027
K2 0.00017 -0.00023 -0.00014
K3 0.00312 -0.00026 0.00000
Br1 -0.00220 0.00322 0.00149
Br2 0.00790 -0.00050 -0.00279
Br3 0.00161 -0.00397 -0.00020
Br4 -0.02473 0.02073 0.02506
Br5 -0.00102 0.00202 0.00098
Br6 0.00080 0.00153 -0.00157
Br7 0.00046 -0.00072 -0.00009
Br8 0.00065 -0.00046 -0.00002
Br9 -0.00118 0.00016 0.00000
Br10 0.00068 0.00037 -0.00048
Br11 0.00089 -0.00169 -0.00031
Br12 0.00185 -0.00147 -0.00237
Br13 -0.00006 0.00129 -0.00042
Br14 -0.00021 -0.00057 -0.00044
Br15 -0.00005 -0.00019 0.00008
Br16 0.00019 0.00010 0.00064
Br17 -0.00044 -0.00010 -0.00039
Br18 0.00042 0.00003 -0.00086
Br19 0.00022 0.00048 -0.00039
Br20 -0.00028 -0.00099 -0.00026
Br21 -0.00084 0.00005 0.00025
Br22 0.00013 0.00057 -0.00079
Br23 -0.00040 0.00007 -0.00027
Br24 -0.00005 -0.00106 -0.00019
Br25 -0.00063 -0.00047 0.00036
Br26 0.00044 0.00032 0.00070
Br27 0.00045 0.00004 -0.00006
Br28 0.00012 -0.00035 -0.00005
Np1 0.01068 -0.01840 -0.02011
Np2 -0.00135 0.00134 -0.00048
Np3 0.00152 -0.00102 0.00053
Np4 0.00074 -0.00018 0.00089
Np5 0.00026 0.00073 0.00141

Br4 moved by -0.01499 -0.00056 0.00004; energy -155672.468984
K1 0.00020 -0.00051 -0.00015
K2 0.00013 -0.00018 -0.00036
K3 -0.00347 0.00025 0.00089
Br1 0.00187 -0.00173 -0.00132
Br2 -0.00558 0.00068 0.00273
Br3 -0.00140 0.00420 0.00091
Br4 0.02534 -0.02052 -0.02699
Br5 0.00023 0.00014 0.00064
Br6 -0.00066 -0.00106 0.00207
Br7 0.00000 0.00032 -0.00004
Br8 0.00061 -0.00049 -0.00005
Br9 -0.00097 0.00023 0.00023
Br10 0.00047 0.00052 -0.00047
Br11 -0.00116 0.00240 0.00133
Br12 0.00029 -0.00063 0.00268
Br13 0.00007 -0.00071 0.00038
Br14 -0.00067 0.00015 0.00029
Br15 -0.00025 -0.00020 0.00071
Br16 0.00014 0.00018 0.00102
Br17 -0.00056 0.00030 -0.00033
Br18 0.00016 0.00021 -0.00063
Br19 0.00034 0.00010 -0.00005
Br20 -0.00040 -0.00133 -0.00020
Br21 -0.00053 0.00001 -0.00016
Br22 0.00016 0.00048 -0.00059
Br23 -0.00027 0.00006 0.00008
Br24 -0.00024 0.00028 -0.00050
Br25 -0.00052 -0.00042 0.00053
Br26 0.00050 0.00024 0.00064
Br27 0.00033 0.00007 -0.00002
Br28 0.00025 -0.00054 0.00025
Np1 -0.01558 0.01873 0.01869
Np2 -0.00155 -0.00121 -0.00067
Np3 0.00125 0.00027 -0.00098
Np4 0.00140 -0.00038 -0.00164
Np5 0.00006 0.00007 0.00104

Br4 moved by 0.00387 0.01449 0.00043; energy -155672.468791
K1 0.00021 -0.00051 -0.00040
K2 0.00012 -0.00012 -0.00036
K3 0.00110 0.00201 0.00011
Br1 0.00261 0.00356 0.00182
Br2 -0.00044 -0.00194 -0.00119
Br3 -0.00354 0.00509 -0.00044
Br4 0.01600 -0.05512 -0.04557
Br5 0.00037 -0.00066 0.00185
Br6 0.00101 0.00130 -0.00133
Br7 -0.00062 0.00196 0.00163
Br8 0.00073 -0.00032 -0.00027
Br9 -0.00119 0.00009 0.00021
Br10 0.00002 0.00098 -0.00045
Br11 -0.00066 0.00231 0.00143
Br12 0.00033 0.00036 0.00558
Br13 0.00136 0.00547 -0.00288
Br14 -0.00078 0.00017 0.00006
Br15 -0.00022 -0.00028 0.00076
Br16 0.00008 0.00030 0.00133
Br17 -0.00073 0.00036 -0.00055
Br18 -0.00003 0.00024 -0.00045
Br19 0.00030 0.00018 -0.00012
Br20 -0.00066 -0.00159 -0.00016
Br21 -0.00055 -0.00006 -0.00030
Br22 0.00031 0.00047 -0.00048
Br23 -0.00010 -0.00036 0.00044
Br24 0.00029 -0.00073 -0.00027
Br25 -0.00014 -0.00084 0.00047
Br26 0.00065 0.00031 0.00080
Br27 0.00048 0.00014 0.00003
Br28 0.00038 -0.00069 0.00047
Np1 -0.01719 0.03956 0.04042
Np2 -0.00115 -0.00227 -0.00122
Np3 0.00101 0.00072 -0.00222
Np4 0.00099 0.00044 -0.00086
Np5 -0.00034 -0.00055 0.00211

Br4 moved by -0.00387 -0.01449 -0.00043; energy -155672.468789
K1 0.00013 -0.00044 0.00052
K2 0.00019 -0.00028 -0.00014
K3 -0.00154 -0.00191 0.00069
Br1 -0.00293 -0.00213 -0.00170
Br2 0.00274 0.00220 0.00127
Br3 0.00385 -0.00490 0.00118
Br4 -0.01633 0.05561 0.04509
Br5 -0.00117 0.00284 -0.00024
Br6 -0.00087 -0.00086 0.00182
Br7 0.00107 -0.00233 -0.00170
Br8 0.00053 -0.00062 0.00020
Br9 -0.00096 0.00028 0.00001
Br10 0.00112 -0.00009 -0.00049
Br11 0.00041 -0.00164 -0.00042
Br12 0.00182 -0.00248 -0.00532
Br13 -0.00131 -0.00472 0.00274
Br14 -0.00009 -0.00061 -0.00022
Br15 -0.00009 -0.00010 0.00001
Br16 0.00026 -0.00002 0.00033
Br17 -0.00027 -0.00019 -0.00017
Br18 0.00061 -0.00001 -0.00104
Br19 0.00024 0.00040 -0.00032
Br20 -0.00002 -0.00072 -0.00029
Br21 -0.00084 0.00012 0.00042
Br22 -0.00002 0.00059 -0.00089
Br23 -0.00055 0.00050 -0.00065
Br24 -0.00058 -0.00005 -0.00039
Br25 -0.00100 -0.00006 0.00042
Br26 0.00030 0.00025 0.00055
Br27 0.00030 -0.00002 -0.00010
Br28 0.00000 -0.00020 -0.00026
Np1 0.01322 -0.03972 -0.04325
Np2 -0.00175 0.00242 0.00006
Np3 0.00175 -0.00147 0.00178
Np4 0.00114 -0.00100 0.00017
Np5 0.00065 0.00133 0.00035

Br4 moved by 0.00016 0.00441 0.01433; energy -155672.468375
K1 0.00024 -0.00065 -0.00092
K2 0.00004 0.00002 -0.00064
K3 0.00005 0.00190 0.00098
Br1 0.00537 0.00211 0.00079
Br2 -0.00547 -0.00092 0.00050
Br3 -0.00261 0.00291 -0.00556
Br4 0.03223 -0.06589 -0.08919
Br5 0.00025 -0.00005 0.00785
Br6 -0.00088 -0.00179 0.00270
Br7 -0.00119 0.00355 0.00235
Br8 0.00066 -0.00045 -0.00026
Br9 -0.00095 0.00025 0.00035
Br10 0.00001 0.00107 -0.00047
Br11 -0.00017 0.00334 0.00189
Br12 -0.00039 0.00090 0.00882
Br13 0.00038 0.00032 -0.00028
Br14 -0.00110 0.00075 0.00049
Br15 -0.00038 -0.00041 0.00162
Br16 -0.00015 0.00065 0.00206
Br17 -0.00101 0.00098 -0.00059
Br18 -0.00029 0.00037 -0.00021
Br19 0.00052 -0.00025 0.00021
Br20 -0.00115 -0.00222 -0.00013
Br21 -0.00034 0.00017 -0.00063
Br22 0.00069 0.00065 -0.00030
Br23 -0.00001 -0.00054 0.00100
Br24 0.00006 -0.00043 -0.00057
Br25 -0.00008 -0.00078 0.00038
Br26 0.00063 0.00021 0.00072
Br27 0.00041 0.00020 0.00004
Br28 0.00064 -0.00102 0.00098
Np1 -0.02775 0.05879 0.07422
Np2 -0.00083 -0.00432 -0.00118
Np3 0.00147 0.00056 -0.00524
Np4 0.00142 0.00048 -0.00387
Np5 -0.00034 -0.00047 0.00207

Br4 moved by -0.00016 -0.00441 -0.01433; energy -155672.468378
K1 0.00010 -0.00030 0.00104
K2 0.00027 -0.00043 0.00013
K3 -0.00044 -0.00185 -0.00016
Br1 -0.00571 -0.00064 -0.00061
Br2 0.00780 0.00122 -0.00042
Br3 0.00284 -0.00262 0.00643
Br4 -0.03378 0.06952 0.09127
Br5 -0.00107 0.00224 -0.00642
Br6 0.00102 0.00230 -0.00228
Br7 0.00163 -0.00385 -0.00238
Br8 0.00060 -0.00050 0.00019
Br9 -0.00121 0.00016 -0.00014
Br10 0.00115 -0.00019 -0.00049
Br11 -0.00007 -0.00271 -0.00091
Br12 0.00255 -0.00303 -0.00869
Br13 -0.00038 0.00023 0.00027
Br14 0.00022 -0.00120 -0.00063
Br15 0.00010 0.00001 -0.00083
Br16 0.00049 -0.00037 -0.00041
Br17 0.00001 -0.00080 -0.00011
Br18 0.00087 -0.00014 -0.00128
Br19 0.00005 0.00084 -0.00068
Br20 0.00049 -0.00008 -0.00032
Br21 -0.00104 -0.00011 0.00074
Br22 -0.00041 0.00041 -0.00107
Br23 -0.00068 0.00066 -0.00118
Br24 -0.00036 -0.00036 -0.00011
Br25 -0.00107 -0.00012 0.00051
Br26 0.00030 0.00034 0.00062
Br27 0.00038 -0.00009 -0.00010
Br28 -0.00027 0.00014 -0.00078
Np1 0.02498 -0.06212 -0.07963
Np2 -0.00206 0.00450 0.00008
Np3 0.00129 -0.00134 0.00484
Np4 0.00071 -0.00103 0.00317
Np5 0.00067 0.00130 0.00035

Br5 moved by 0.01499 0.00056 -0.00004; energy -155672.468881
K1 0.00014 -0.00049 -0.00015
K2 0.00001 -0.00007 -0.00040
K3 -0.00021 -0.00010 0.00028
Br1 -0.00127 0.00270 -0.00085
Br2 0.01088 0.00096 -0.00109
Br3 0.00166 -0.00123 0.00219
Br4 -0.00045 0.00089 -0.00061
Br5 -0.03919 0.03065 0.00418
Br6 0.00007 0.00023 0.00049
Br7 0.00022 -0.00016 -0.00002
Br8 0.00048 -0.00066 0.00007
Br9 -0.00105 0.00021 0.00017
Br10 0.00089 0.00012 -0.00049
Br11 -0.00011 0.00041 0.00054
Br12 0.00215 -0.00509 -0.00142
Br13 0.00037 0.00134 0.00073
Br14 -0.00039 -0.00025 -0.00022
Br15 -0.00034 -0.00001 0.00029
Br16 0.00063 -0.00027 0.00038
Br17 -0.00010 0.00035 -0.00071
Br18 0.00032 0.00009 -0.00069
Br19 0.00025 0.00023 -0.00011
Br20 0.00386 -0.00042 -0.00470
Br21 -0.00063 0.00006 0.00004
Br22 0.00024 0.00275 0.00179
Br23 -0.00029 0.00009 -0.00005
Br24 -0.00019 -0.00094 -0.00047
Br25 0.00233 -0.00447 0.00006
Br26 0.00050 0.00028 0.00065
Br27 0.00040 0.00006 -0.00004
Br28 -0.00010 0.00006 0.00070
Np1 0.00870 -0.01823 0.01335
Np2 -0.00165 0.00004 -0.00057
Np3 0.01045 -0.01040 -0.01402
Np4 0.00110 -0.00026 -0.00075
Np5 0.00033 0.00152 0.00141

Br5 moved by -0.01499 -0.00056 0.00004; energy -155672.468890
K1 0.00020 -0.00045 0.00027
K2 0.00030 -0.00035 -0.00009
K3 -0.00018 0.00015 0.00049
Br1 0.00093 -0.00123 0.00104
Br2 -0.00867 -0.00082 0.00129
Br3 -0.00142 0.00150 -0.00147
Br4 0.00080 -0.00088 -0.00133
Br5 0.03880 -0.02818 -0.00289
Br6 0.00009 0.00025 -0.00001
Br7 0.00024 -0.00024 -0.00010
Br8 0.00078 -0.00028 -0.00015
Br9 -0.00110 0.00017 0.00007
Br10 0.00026 0.00077 -0.00046
Br11 -0.00012 0.00024 0.00046
Br12 -0.00001 0.00291 0.00162
Br13 -0.00036 -0.00074 -0.00077
Br14 -0.00049 -0.00018 0.00006
Br15 0.00003 -0.00037 0.00049
Br16 -0.00030 0.00058 0.00132
Br17 -0.00091 -0.00013 -0.00002
Br18 0.00026 0.00015 -0.00080
Br19 0.00028 0.00035 -0.00031
Br20 -0.00445 -0.00188 0.00413
Br21 -0.00076 0.00000 0.00006
Br22 0.00007 -0.00173 -0.00320
Br23 -0.00036 0.00005 -0.00016
Br24 -0.00010 0.00016 -0.00020
Br25 -0.00355 0.00368 0.00083
Br26 0.00044 0.00028 0.00069
Br27 0.00039 0.00006 -0.00004
Br28 0.00048 -0.00097 -0.00050
Np1 -0.01349 0.01840 -0.01437
Np2 -0.00124 0.00010 -0.00058
Np3 -0.00789 0.00963 0.01356
Np4 0.00105 -0.00030 0.00000
Np5 -0.00002 -0.00072 0.00104

Br5 moved by 0.00387 0.01449 0.00043; energy -155672.468793
K1 0.00017 -0.00043 -0.00026
K2 0.00017 -0.00043 0.00002
K3 -0.00014 0.00024 0.00053
Br1 0.00156 0.00407 -0.00123
Br2 0.00260 -0.00083 -0.00061
Br3 -0.00152 0.00276 -0.00254
Br4 0.00099 -0.00172 -0.00122
Br5 0.01992 -0.05838 0.00074
Br6 0.00010 0.00026 0.00001
Br7 0.00034 -0.00042 0.00003
Br8 0.00086 -0.00017 -0.00031
Br9 -0.00113 0.00029 0.00014
Br10 0.00008 0.00099 -0.00046
Br11 -0.00017 0.00015 0.00047
Br12 -0.00275 0.00328 0.00175
Br13 -0.00021 0.00220 0.00131
Br14 -0.00055 -0.00013 -0.00012
Br15 0.00005 -0.00041 0.00060
Br16 -0.00067 0.00140 0.00228
Br17 0.00006 0.00213 -0.00147
Br18 0.00022 0.00009 -0.00061
Br19 0.00021 0.00042 -0.00028
Br20 0.00082 -0.00263 -0.00313
Br21 -0.00076 -0.00001 0.00042
Br22 0.00175 0.00288 0.00215
Br23 -0.00037 0.00019 -0.00015
Br24 0.00030 -0.00076 -0.00026
Br25 -0.00415 0.00300 0.00070
Br26 0.00042 0.00040 0.00095
Br27 0.00049 0.00001 -0.00002
Br28 0.00100 -0.00173 0.00004
Np1 -0.01592 0.02621 -0.01765
Np2 -0.00087 0.00047 -0.00124
Np3 -0.00487 0.01798 0.01818
Np4 0.00104 -0.00057 -0.00007
Np5 0.00089 -0.00080 0.00128

Br5 moved by -0.00387 -0.01449 -0.00043; energy -155672.468763
K1 0.00017 -0.00051 0.00037
K2 0.00014 0.00002 -0.00052
K3 -0.00025 -0.00018 0.00025
Br1 -0.00191 -0.00267 0.00146
Br2 -0.00031 0.00110 0.00063
Br3 0.00174 -0.00249 0.00327
Br4 -0.00064 0.00173 -0.00073
Br5 -0.02145 0.06089 0.00060
Br6 0.00005 0.00021 0.00047
Br7 0.00012 0.00001 -0.00015
Br8 0.00040 -0.00076 0.00022
Br9 -0.00102 0.00009 0.00010
Br10 0.00107 -0.00008 -0.00049
Br11 -0.00006 0.00049 0.00054
Br12 0.00500 -0.00549 -0.00155
Br13 0.00022 -0.00155 -0.00130
Br14 -0.00033 -0.00031 -0.00003
Br15 -0.00036 0.00004 0.00020
Br16 0.00099 -0.00109 -0.00059
Br17 -0.00107 -0.00185 0.00068
Br18 0.00036 0.00015 -0.00086
Br19 0.00032 0.00016 -0.00015
Br20 -0.00152 0.00026 0.00267
Br21 -0.00063 0.00008 -0.00029
Br22 -0.00149 -0.00188 -0.00359
Br23 -0.00030 -0.00005 -0.00006
Br24 -0.00059 -0.00001 -0.00041
Br25 0.00291 -0.00383 0.00019
Br26 0.00053 0.00017 0.00041
Br27 0.00029 0.00010 -0.00006
Br28 -0.00062 0.00082 0.00018
Np1 0.01177 -0.02614 0.01708
Np2 -0.00200 -0.00031 0.00007
Np3 0.00790 -0.01871 -0.01910
Np4 0.00110 -0.00001 -0.00067
Np5 -0.00055 0.00160 0.00118

Br5 moved by 0.00016 0.00441 0.01433; energy -155672.468656
K1 0.00014 -0.00080 -0.00151
K2 -0.00016 0.00076 -0.00006
K3 -0.00039 -0.00010 -0.00082
Br1 -0.00488 0.00072 -0.00006
Br2 0.00421 -0.00149 0.00084
Br3 0.00296 -0.00352 0.00447
Br4 0.00063 0.00017 0.00586
Br5 0.01112 -0.01698 -0.06716
Br6 -0.00036 0.00027 0.00211
Br7 0.00034 -0.00033 0.00057
Br8 0.00082 -0.00044 -0.00078
Br9 -0.00119 0.00055 0.00042
Br10 0.00047 0.00048 -0.00076
Br11 0.00011 0.00093 0.00100
Br12 -0.00124 0.00228 -0.00861
Br13 0.00026 0.00242 0.00100
Br14 -0.00037 -0.00015 -0.00085
Br15 -0.00001 -0.00108 0.00226
Br16 -0.00370 0.00573 0.00712
Br17 -0.00260 0.00127 -0.00161
Br18 0.00000 -0.00023 0.00038
Br19 0.00057 -0.00012 0.00023
Br20 -0.00754 -0.00554 0.00141
Br21 -0.00069 -0.00001 0.00041
Br22 0.00503 0.00549 0.00103
Br23 -0.00042 0.00024 0.00088
Br24 -0.00041 -0.00127 0.00010
Br25 -0.00214 0.00069 -0.00068
Br26 0.00067 0.00061 0.00127
Br27 0.00091 -0.00009 0.00017
Br28 0.00206 -0.00289 0.00315
Np1 0.00087 -0.00432 0.01576
Np2 -0.00133 0.00006 -0.00326
Np3 -0.00624 0.01617 0.03518
Np4 0.00165 -0.00074 -0.00410
Np5 0.00083 0.00128 0.00464

Br5 moved by -0.00016 -0.00441 -0.01433; energy -155672.468610
K1 0.00020 -0.00014 0.00164
K2 0.00047 -0.00119 -0.00045
K3 0.00000 0.00016 0.00160
Br1 0.00458 0.00077 0.00022
Br2 -0.00194 0.00176 -0.00083
Br3 -0.00275 0.00381 -0.00374
Br4 -0.00025 -0.00021 -0.00760
Br5 -0.01320 0.02117 0.07100
Br6 0.00047 0.00020 -0.00165
Br7 0.00011 -0.00008 -0.00070
Br8 0.00044 -0.00051 0.00071
Br9 -0.00096 -0.00015 -0.00023
Br10 0.00068 0.00042 -0.00020
Br11 -0.00035 -0.00029 -0.00001
Br12 0.00340 -0.00439 0.00891
Br13 -0.00023 -0.00176 -0.00101
Br14 -0.00050 -0.00028 0.00070
Br15 -0.00025 0.00073 -0.00150
Br16 0.00408 -0.00553 -0.00558
Br17 0.00162 -0.00107 0.00092
Br18 0.00058 0.00048 -0.00188
Br19 0.00000 0.00072 -0.00065
Br20 0.00700 0.00330 -0.00185
Br21 -0.00069 0.00007 -0.00030
Br22 -0.00486 -0.00456 -0.00244
Br23 -0.00028 -0.00013 -0.00110
Br24 0.00011 0.00049 -0.00078
Br25 0.00101 -0.00161 0.00156
Br26 0.00027 -0.00005 0.00008
Br27 -0.00014 0.00020 -0.00020
Br28 -0.00172 0.00205 -0.00302
Np1 -0.00527 0.00424 -0.01672
Np2 -0.00154 0.00009 0.00215
Np3 0.00994 -0.01842 -0.03825
Np4 0.00048 0.00018 0.00341
Np5 -0.00053 -0.00046 -0.00222

Br6 moved by 0.01499 0.00056 -0.00004; energy -155672.468956
K1 0.00030 -0.00027 0.00016
K2 0.00015 -0.00013 0.00008
K3 0.00524 -0.00679 0.00278
Br1 0.00007 0.00046 0.00000
Br2 0.00102 0.00021 0.00013
Br3 0.00109 0.00019 0.00034
Br4 0.00093 0.00086 -0.00231
Br5 -0.00044 0.00113 0.00033
Br6 -0.02889 0.01160 0.03233
Br7 0.00039 -0.00029 0.00006
Br8 0.00059 -0.00067 -0.00040
Br9 -0.00319 0.00001 0.00250
Br10 0.00053 0.00038 -0.00060
Br11 -0.00021 0.00017 0.00049
Br12 0.00104 -0.00097 -0.00034
Br13 -0.00005 0.00028 0.00014
Br14 0.00026 -0.00049 -0.00015
Br15 0.00117 -0.00033 -0.00252
Br16 0.00026 0.00003 0.00063
Br17 -0.00031 -0.00063 -0.00047
Br18 0.00048 -0.00012 -0.00030
Br19 -0.00098 0.00158 0.00050
Br20 -0.00018 -0.00079 -0.00024
Br21 -0.00068 -0.00006 -0.00001
Br22 0.00009 0.00061 -0.00079
Br23 0.00066 -0.00254 -0.00205
Br24 -0.00059 -0.00096 -0.00132
Br25 -0.00052 -0.00054 0.00034
Br26 0.00155 0.00111 0.00095
Br27 0.00597 0.00151 -0.00197
Br28 0.00013 -0.00033 -0.00002
Np1 -0.00249 0.00026 0.00026
Np2 -0.00286 0.00048 -0.00104
Np3 0.00115 -0.00069 0.00059
Np4 0.01750 -0.00565 -0.02996
Np5 0.00083 0.00137 0.00185

Br6 moved by -0.01499 -0.00056 0.00004; energy -155672.468955
K1 0.00004 -0.00067 -0.00004
K2 0.00015 -0.00028 -0.00057
K3 -0.00573 0.00708 -0.00214
Br1 -0.00040 0.00100 0.00017
Br2 0.00130 0.00003 -0.00009
Br3 -0.00084 0.00005 0.00037
Br4 -0.00058 -0.00082 0.00037
Br5 -0.00036 0.00104 0.00124
Br6 0.02899 -0.01148 -0.03215
Br7 0.00007 -0.00012 -0.00018
Br8 0.00067 -0.00027 0.00031
Br9 0.00103 0.00034 -0.00224
Br10 0.00062 0.00051 -0.00036
Br11 -0.00003 0.00047 0.00051
Br12 0.00111 -0.00115 0.00056
Br13 0.00007 0.00031 -0.00018
Br14 -0.00114 0.00010 0.00004
Br15 -0.00151 0.00000 0.00319
Br16 0.00008 0.00026 0.00102
Br17 -0.00068 0.00080 -0.00026
Br18 0.00012 0.00035 -0.00117
Br19 0.00146 -0.00097 -0.00093
Br20 -0.00048 -0.00151 -0.00021
Br21 -0.00070 0.00012 0.00011
Br22 0.00020 0.00045 -0.00059
Br23 -0.00126 0.00270 0.00181
Br24 0.00029 0.00018 0.00060
Br25 -0.00064 -0.00036 0.00054
Br26 -0.00060 -0.00055 0.00040
Br27 -0.00519 -0.00142 0.00201
Br28 0.00025 -0.00057 0.00023
Np1 -0.00218 0.00016 -0.00158
Np2 -0.00007 -0.00032 -0.00010
Np3 0.00161 -0.00007 -0.00100
Np4 -0.01516 0.00514 0.02968
Np5 -0.00050 -0.00054 0.00061

Br6 moved by 0.00387 0.01449 0.00043; energy -155672.469034
K1 0.00011 -0.00084 -0.00007
K2 0.00018 -0.00014 -0.00022
K3 -0.00509 0.00539 -0.00159
Br1 -0.00062 0.00131 -0.00001
Br2 0.00150 -0.00005 -0.00011
Br3 0.00048 -0.00006 0.00067
Br4 0.00152 0.00105 -0.00357
Br5 -0.00039 0.00111 0.00077
Br6 0.00546 -0.02031 -0.00283
Br7 -0.00005 0.00025 -0.00023
Br8 0.00072 -0.00024 0.00027
Br9 -0.00086 0.00018 0.00323
Br10 0.00065 0.00044 -0.00042
Br11 0.00017 0.00080 0.00076
Br12 0.00113 -0.00112 0.00016
Br13 -0.00001 0.00038 0.00004
Br14 -0.00191 0.00213 0.00137
Br15 -0.00030 0.00005 0.00092
Br16 0.00006 0.00030 0.00101
Br17 -0.00054 0.00043 -0.00022
Br18 0.00034 0.00019 -0.00110
Br19 0.00090 -0.00004 -0.00348
Br20 -0.00032 -0.00128 -0.00026
Br21 -0.00074 -0.00016 -0.00007
Br22 0.00017 0.00051 -0.00066
Br23 -0.00263 0.00122 0.00308
Br24 0.00013 0.00004 0.00049
Br25 -0.00066 -0.00037 0.00048
Br26 0.00218 0.00161 0.00082
Br27 0.00117 0.00051 -0.00150
Br28 0.00010 -0.00033 0.00002
Np1 -0.00264 0.00123 -0.00009
Np2 -0.00156 -0.00112 -0.00142
Np3 0.00154 -0.00048 -0.00036
Np4 0.00010 0.00776 0.00313
Np5 -0.00030 -0.00035 0.00099

Br6 moved by -0.00387 -0.01449 -0.00043; energy -155672.469026
K1 0.00023 -0.00010 0.00020
K2 0.00012 -0.00026 -0.00027
K3 0.00454 -0.00525 0.00225
Br1 0.00029 0.00016 0.00019
Br2 0.00082 0.00029 0.00015
Br3 -0.00024 0.00032 0.00009
Br4 -0.00114 -0.00098 0.00158
Br5 -0.00041 0.00106 0.00080
Br6 -0.00528 0.02091 0.00388
Br7 0.00051 -0.00066 0.00011
Br8 0.00054 -0.00071 -0.00036
Br9 -0.00131 0.00019 -0.00298
Br10 0.00050 0.00044 -0.00053
Br11 -0.00041 -0.00015 0.00024
Br12 0.00103 -0.00099 0.00006
Br13 0.00002 0.00021 -0.00008
Br14 0.00108 -0.00262 -0.00156
Br15 0.00002 -0.00044 -0.00022
Br16 0.00027 -0.00002 0.00064
Br17 -0.00045 -0.00027 -0.00050
Br18 0.00024 0.00004 -0.00037
Br19 -0.00038 0.00064 0.00308
Br20 -0.00035 -0.00101 -0.00020
Br21 -0.00064 0.00022 0.00017
Br22 0.00011 0.00054 -0.00072
Br23 0.00195 -0.00109 -0.00324
Br24 -0.00043 -0.00083 -0.00121
Br25 -0.00049 -0.00052 0.00041
Br26 -0.00129 -0.00113 0.00054
Br27 -0.00039 -0.00038 0.00145
Br28 0.00027 -0.00055 0.00018
Np1 -0.00203 -0.00081 -0.00124
Np2 -0.00134 0.00128 0.00028
Np3 0.00122 -0.00028 -0.00004
Np4 0.00216 -0.00843 -0.00426
Np5 0.00062 0.00118 0.00148

Br6 moved by 0.00016 0.00441 0.01433; energy -155672.468348
K1 0.00013 -0.00140 -0.00001
K2 -0.00018 -0.00013 -0.00137
K3 0.00021 0.00054 0.00213
Br1 -0.00005 0.00060 0.00089
Br2 0.00078 0.00034 0.00024
Br3 0.00127 -0.00076 0.00305
Br4 -0.00114 -0.00090 0.00121
Br5 -0.00015 0.00074 0.00278
Br6 0.03544 -0.01547 -0.11155
Br7 -0.00031 0.00019 -0.00060
Br8 0.00061 -0.00016 0.00114
Br9 0.00473 0.00320 0.00437
Br10 0.00065 0.00068 -0.00004
Br11 -0.00032 -0.00031 0.00011
Br12 0.00114 -0.00125 0.00221
Br13 -0.00008 0.00019 -0.00003
Br14 -0.00244 0.00112 0.00125
Br15 -0.00401 0.00061 0.01066
Br16 -0.00003 0.00052 0.00143
Br17 -0.00113 0.00266 -0.00016
Br18 0.00042 0.00066 -0.00199
Br19 0.00252 -0.00587 0.00302
Br20 -0.00102 -0.00256 -0.00010
Br21 -0.00083 -0.00015 0.00000
Br22 0.00046 0.00032 -0.00032
Br23 -0.00411 0.00598 -0.00078
Br24 0.00069 0.00092 0.00031
Br25 -0.00056 -0.00036 0.00090
Br26 0.00032 0.00000 0.00020
Br27 -0.00399 -0.00152 -0.00052
Br28 0.00036 -0.00095 0.00058
Np1 -0.00255 0.00160 -0.00653
Np2 0.00077 -0.00050 0.00132
Np3 0.00220 0.00082 -0.00339
Np4 -0.02856 0.01178 0.09107
Np5 -0.00125 -0.00119 -0.00148

Br6 moved by -0.00016 -0.00441 -0.01433; energy -155672.468367
K1 0.00021 0.00046 0.00014
K2 0.00048 -0.00028 0.00088
K3 -0.00062 -0.00045 -0.00140
Br1 -0.00025 0.00084 -0.00075
Br2 0.00151 -0.00008 -0.00018
Br3 -0.00102 0.00101 -0.00231
Br4 0.00147 0.00096 -0.00308
Br5 -0.00065 0.00143 -0.00120
Br6 -0.03301 0.01540 0.10631
Br7 0.00078 -0.00061 0.00049
Br8 0.00065 -0.00079 -0.00124
Br9 -0.00683 -0.00276 -0.00407
Br10 0.00050 0.00021 -0.00092
Br11 0.00008 0.00094 0.00088
Br12 0.00101 -0.00087 -0.00198
Br13 0.00009 0.00041 0.00000
Br14 0.00161 -0.00156 -0.00133
Br15 0.00370 -0.00099 -0.00981
Br16 0.00036 -0.00024 0.00021
Br17 0.00013 -0.00247 -0.00055
Br18 0.00018 -0.00044 0.00052
Br19 -0.00194 0.00639 -0.00348
Br20 0.00035 0.00026 -0.00035
Br21 -0.00056 0.00021 0.00010
Br22 -0.00017 0.00074 -0.00106
Br23 0.00340 -0.00582 0.00054
Br24 -0.00101 -0.00173 -0.00112
Br25 -0.00059 -0.00054 -0.00001
Br26 0.00064 0.00056 0.00115
Br27 0.00478 0.00163 0.00039
Br28 0.00001 0.00006 -0.00039
Np1 -0.00211 -0.00122 0.00516
Np2 -0.00373 0.00068 -0.00246
Np3 0.00057 -0.00158 0.00299
Np4 0.02837 -0.01183 -0.08603
Np5 0.00160 0.00205 0.00395

Br7 moved by 0.01499 0.00056 -0.00004; energy -155672.468743
K1 0.00369 -0.00031 -0.00438
K2 0.00019 -0.00022 -0.00047
K3 -0.00067 -0.00014 0.00092
Br1 -0.00068 0.00098 0.00008
Br2 0.00168 0.00015 -0.00004
Br3 0.00024 -0.00012 0.00052
Br4 0.00041 -0.00081 -0.00204
Br5 -0.00042 0.00119 0.00088
Br6 0.00024 -0.00006 -0.00023
Br7 -0.05875 0.04707 -0.02061
Br8 0.00068 -0.00033 0.00018
Br9 -0.00135 -0.00025 0.00033
Br10 0.00066 0.00041 -0.00036
Br11 0.00345 0.00187 0.00453
Br12 0.00115 -0.00115 0.00030
Br13 0.00012 0.00009 0.00011
Br14 0.00377 -0.00391 0.00178
Br15 -0.00028 -0.00015 0.00067
Br16 0.00020 0.00058 0.00172
Br17 -0.00044 0.00031 -0.00021
Br18 0.00756 -0.00138 -0.00364
Br19 0.00038 -0.00029 -0.00021
Br20 -0.00020 -0.00111 -0.00020
Br21 -0.00338 -0.00008 0.00171
Br22 0.00006 0.00047 -0.00059
Br23 0.00036 -0.00026 0.00007
Br24 -0.00001 -0.00059 -0.00089
Br25 -0.00060 -0.00044 0.00062
Br26 -0.00158 -0.00324 -0.00011
Br27 0.00050 0.00106 0.00018
Br28 0.00019 -0.00036 0.00019
Np1 -0.00289 0.00095 0.00001
Np2 0.04335 -0.04006 0.02025
Np3 0.00162 -0.00080 -0.00119
Np4 0.00086 0.00079 -0.00047
Np5 -0.00014 0.00015 0.00059

Br7 moved by -0.01499 -0.00056 0.00004; energy -155672.468731
K1 -0.00338 -0.00067 0.00465
K2 0.00011 -0.00019 -0.00003
K3 0.00026 0.00019 -0.00015
Br1 0.00034 0.00049 0.00009
Br2 0.00064 0.00009 0.00008
Br3 0.00000 0.00038 0.00023
Br4 -0.00007 0.00085 0.00013
Br5 -0.00038 0.00098 0.00070
Br6 -0.00009 0.00054 0.00070
Br7 0.06042 -0.04946 0.02136
Br8 0.00058 -0.00062 -0.00025
Br9 -0.00081 0.00065 -0.00010
Br10 0.00049 0.00048 -0.00059
Br11 -0.00371 -0.00120 -0.00358
Br12 0.00100 -0.00097 -0.00006
Br13 -0.00009 0.00050 -0.00017
Br14 -0.00465 0.00346 -0.00193
Br15 -0.00002 -0.00022 0.00012
Br16 0.00013 -0.00030 -0.00006
Br17 -0.00056 -0.00011 -0.00051
Br18 -0.00697 0.00171 0.00218
Br19 0.00017 0.00087 -0.00023
Br20 -0.00047 -0.00120 -0.00025
Br21 0.00200 0.00012 -0.00161
Br22 0.00023 0.00059 -0.00079
Br23 -0.00101 0.00040 -0.00026
Br24 -0.00028 -0.00017 0.00021
Br25 -0.00055 -0.00045 0.00027
Br26 0.00254 0.00365 0.00143
Br27 0.00029 -0.00091 -0.00024
Br28 0.00018 -0.00053 0.00001
Np1 -0.00178 -0.00053 -0.00133
Np2 -0.04742 0.04224 -0.02240
Np3 0.00115 0.00005 0.00078
Np4 0.00126 -0.00138 -0.00026
Np5 0.00045 0.00065 0.00186

Br7 moved by 0.00387 0.01449 0.00043; energy -155672.468895
K1 0.00023 0.00002 0.00005
K2 0.00016 -0.00016 -0.00032
K3 -0.00041 -0.00073 -0.00054
Br1 0.00043 0.00051 0.00011
Br2 0.00057 0.00013 0.00009
Br3 -0.00010 0.00052 0.00006
Br4 -0.00033 0.00201 0.00182
Br5 -0.00036 0.00089 0.00078
Br6 0.00001 0.00065 0.00035
Br7 0.03318 -0.04717 0.01720
Br8 0.00062 -0.00055 -0.00016
Br9 -0.00169 0.00158 0.00012
Br10 0.00058 0.00049 -0.00064
Br11 0.00029 -0.00419 0.00045
Br12 0.00099 -0.00097 0.00005
Br13 0.00012 0.00062 -0.00022
Br14 -0.00351 0.00287 -0.00178
Br15 -0.00002 -0.00026 0.00051
Br16 0.00029 -0.00032 0.00005
Br17 -0.00061 0.00002 -0.00059
Br18 -0.00060 -0.00080 0.00227
Br19 0.00027 0.00074 -0.00023
Br20 -0.00053 -0.00125 -0.00025
Br21 -0.00025 0.00136 -0.00195
Br22 0.00009 0.00044 -0.00099
Br23 -0.00046 0.00277 -0.00105
Br24 -0.00009 -0.00023 0.00033
Br25 -0.00046 -0.00047 0.00034
Br26 0.00056 0.00624 0.00239
Br27 0.00209 -0.00016 -0.00070
Br28 0.00033 -0.00078 0.00008
Np1 -0.00171 -0.00073 -0.00143
Np2 -0.03159 0.03969 -0.01848
Np3 0.00123 0.00043 0.00062
Np4 0.00071 -0.00356 -0.00022
Np5 -0.00005 0.00038 0.00187

Br7 moved by -0.00387 -0.01449 -0.00043; energy -155672.468901
K1 0.00011 -0.00097 0.00009
K2 0.00014 -0.00026 -0.00018
K3 0.00003 0.00079 0.00132
Br1 -0.00077 0.00096 0.00006
Br2 0.00176 0.00012 -0.00005
Br3 0.00033 -0.00027 0.00069
Br4 0.00069 -0.00203 -0.00381
Br5 -0.00044 0.00128 0.00079
Br6 0.00015 -0.00015 0.00012
Br7 -0.03167 0.04618 -0.01676
Br8 0.00064 -0.00040 0.00009
Br9 -0.00047 -0.00120 0.00012
Br10 0.00057 0.00040 -0.00030
Br11 -0.00050 0.00484 0.00056
Br12 0.00116 -0.00116 0.00018
Br13 -0.00010 -0.00003 0.00017
Br14 0.00267 -0.00333 0.00163
Br15 -0.00028 -0.00013 0.00028
Br16 0.00005 0.00061 0.00160
Br17 -0.00040 0.00020 -0.00014
Br18 0.00124 0.00102 -0.00373
Br19 0.00028 -0.00018 -0.00020
Br20 -0.00014 -0.00106 -0.00021
Br21 -0.00115 -0.00129 0.00205
Br22 0.00020 0.00061 -0.00039
Br23 -0.00021 -0.00266 0.00088
Br24 -0.00021 -0.00054 -0.00100
Br25 -0.00069 -0.00042 0.00055
Br26 0.00033 -0.00554 -0.00103
Br27 -0.00130 0.00030 0.00063
Br28 0.00004 -0.00011 0.00012
Np1 -0.00296 0.00117 0.00011
Np2 0.02761 -0.03901 0.01676
Np3 0.00154 -0.00118 -0.00103
Np4 0.00143 0.00302 -0.00054
Np5 0.00035 0.00042 0.00056

Br7 moved by 0.00016 0.00441 0.01433; energy -155672.469028
K1 -0.00289 -0.00113 0.00512
K2 0.00020 -0.00027 -0.00045
K3 -0.00032 -0.00053 0.00069
Br1 -0.00007 0.00075 0.00010
Br2 0.00112 0.00010 0.00003
Br3 0.00004 0.00022 0.00028
Br4 -0.00007 0.00224 0.00178
Br5 -0.00034 0.00108 0.00139
Br6 0.00018 0.00018 -0.00017
Br7 -0.00653 0.00535 -0.02118
Br8 0.00056 -0.00052 0.00017
Br9 -0.00127 -0.00014 0.00019
Br10 0.00063 0.00041 -0.00038
Br11 0.00293 -0.00090 0.00250
Br12 0.00109 -0.00106 0.00074
Br13 0.00002 -0.00012 -0.00035
Br14 0.00115 -0.00185 0.00109
Br15 -0.00026 -0.00013 0.00048
Br16 0.00024 0.00054 0.00187
Br17 -0.00041 0.00018 -0.00016
Br18 -0.00063 0.00268 -0.00368
Br19 0.00024 0.00005 -0.00024
Br20 -0.00017 -0.00104 -0.00014
Br21 -0.00057 -0.00139 0.00168
Br22 0.00023 0.00063 -0.00031
Br23 -0.00029 -0.00024 -0.00019
Br24 -0.00025 -0.00030 -0.00077
Br25 -0.00056 -0.00046 0.00061
Br26 -0.00073 0.00134 0.00018
Br27 0.00057 0.00045 -0.00030
Br28 0.00037 -0.00050 0.00036
Np1 -0.00212 -0.00019 -0.00168
Np2 0.00557 -0.00558 0.01261
Np3 0.00117 -0.00083 -0.00201
Np4 0.00097 0.00027 -0.00015
Np5 0.00022 0.00070 0.00026

Br7 moved by -0.00016 -0.00441 -0.01433; energy -155672.469033
K1 0.00305 0.00011 -0.00473
K2 0.00011 -0.00015 -0.00006
K3 -0.00006 0.00057 0.00009
Br1 -0.00027 0.00073 0.00007
Br2 0.00122 0.00014 0.00001
Br3 0.00020 0.00003 0.00048
Br4 0.00042 -0.00232 -0.00381
Br5 -0.00045 0.00110 0.00018
Br6 -0.00004 0.00032 0.00064
Br7 0.00696 -0.00538 0.02066
Br8 0.00070 -0.00043 -0.00024
Br9 -0.00089 0.00053 0.00003
Br10 0.00052 0.00048 -0.00057
Br11 -0.00322 0.00159 -0.00152
Br12 0.00106 -0.00106 -0.00051
Br13 0.00000 0.00071 0.00031
Br14 -0.00198 0.00136 -0.00122
Br15 -0.00003 -0.00027 0.00030
Br16 0.00010 -0.00026 -0.00019
Br17 -0.00059 0.00002 -0.00056
Br18 0.00122 -0.00244 0.00216
Br19 0.00031 0.00053 -0.00020
Br20 -0.00050 -0.00126 -0.00031
Br21 -0.00084 0.00146 -0.00157
Br22 0.00006 0.00043 -0.00106
Br23 -0.00038 0.00037 -0.00001
Br24 -0.00005 -0.00047 0.00009
Br25 -0.00059 -0.00044 0.00028
Br26 0.00166 -0.00080 0.00116
Br27 0.00022 -0.00033 0.00023
Br28 0.00001 -0.00039 -0.00016
Np1 -0.00256 0.00062 0.00035
Np2 -0.00823 0.00555 -0.01350
Np3 0.00159 0.00007 0.00157
Np4 0.00117 -0.00081 -0.00057
Np5 0.00009 0.00010 0.00217

Br8 moved by 0.01499 0.00056 -0.00004; energy -155672.468873
K1 0.00020 -0.00056 0.00022
K2 0.00041 -0.00016 -0.00072
K3 -0.00015 0.00000 0.00053
Br1 -0.00029 0.00119 0.00014
Br2 0.00147 0.00020 0.00002
Br3 0.00007 0.00006 0.00031
Br4 0.00019 0.00012 -0.00097
Br5 -0.00056 0.00138 0.00089
Br6 0.00000 0.00039 0.00019
Br7 0.00028 -0.00023 -0.00013
Br8 -0.03892 -0.03015 0.03438
Br9 -0.00113 0.00012 0.00033
Br10 0.01136 -0.00086 -0.00146
Br11 -0.00020 0.00006 0.00021
Br12 0.00145 0.00037 0.00118
Br13 0.00280 0.00337 -0.00337
Br14 0.00018 -0.00072 0.00119
Br15 0.00254 0.00037 -0.00084
Br16 0.00019 0.00052 0.00098
Br17 0.00228 0.00423 0.00177
Br18 0.00055 -0.00014 -0.00072
Br19 0.00022 0.00020 -0.00017
Br20 -0.00001 -0.00131 -0.00021
Br21 -0.00053 0.00060 0.00010
Br22 0.00074 -0.00043 -0.00055
Br23 -0.00045 0.00013 -0.00002
Br24 -0.00131 -0.00224 -0.00392
Br25 -0.00416 -0.00055 0.00275
Br26 0.00054 0.00020 0.00048
Br27 0.00026 0.00016 0.00003
Br28 0.00028 -0.00036 0.00020
Np1 -0.00228 -0.00017 -0.00107
Np2 -0.00266 0.00085 0.00028
Np3 0.00124 -0.00147 -0.00087
Np4 0.00149 -0.00015 -0.00022
Np5 0.02390 0.02500 -0.03091

Br8 moved by -0.01499 -0.00056 0.00004; energy -155672.468854
K1 0.00014 -0.00037 -0.00011
K2 -0.00010 -0.00028 0.00019
K3 -0.00023 0.00005 0.00024
Br1 -0.00004 0.00029 0.00004
Br2 0.00084 0.00005 0.00002
Br3 0.00017 0.00020 0.00044
Br4 0.00016 -0.00010 -0.00096
Br5 -0.00024 0.00080 0.00066
Br6 0.00014 0.00012 0.00029
Br7 0.00018 -0.00018 0.00001
Br8 0.04038 0.03008 -0.03556
Br9 -0.00101 0.00028 -0.00007
Br10 -0.01021 0.00174 0.00066
Br11 -0.00004 0.00058 0.00079
Br12 0.00071 -0.00247 -0.00096
Br13 -0.00276 -0.00275 0.00329
Br14 -0.00104 0.00026 -0.00128
Br15 -0.00279 -0.00078 0.00152
Br16 0.00015 -0.00023 0.00068
Br17 -0.00330 -0.00407 -0.00247
Br18 0.00003 0.00037 -0.00075
Br19 0.00034 0.00038 -0.00026
Br20 -0.00066 -0.00099 -0.00024
Br21 -0.00085 -0.00054 0.00000
Br22 -0.00047 0.00147 -0.00082
Br23 -0.00023 0.00000 -0.00017
Br24 0.00101 0.00145 0.00312
Br25 0.00300 -0.00032 -0.00190
Br26 0.00041 0.00037 0.00087
Br27 0.00052 -0.00005 -0.00008
Br28 0.00010 -0.00053 0.00001
Np1 -0.00239 0.00059 -0.00022
Np2 -0.00027 -0.00067 -0.00141
Np3 0.00155 0.00073 0.00044
Np4 0.00064 -0.00041 -0.00054
Np5 -0.02382 -0.02505 0.03451

Br8 moved by 0.00387 0.01449 0.00043; energy -155672.468659
K1 0.00013 -0.00059 0.00011
K2 -0.00058 0.00365 0.00040
K3 -0.00014 0.00000 0.00055
Br1 -0.00006 0.00067 -0.00008
Br2 0.00120 0.00011 0.00024
Br3 0.00000 0.00006 0.00025
Br4 0.00019 0.00018 -0.00099
Br5 -0.00064 0.00150 0.00071
Br6 -0.00015 0.00056 0.00051
Br7 0.00039 -0.00033 -0.00008
Br8 -0.03458 -0.06212 0.04814
Br9 -0.00102 -0.00010 0.00053
Br10 0.00663 -0.00394 0.00029
Br11 -0.00026 -0.00024 -0.00006
Br12 0.00187 0.00183 0.00161
Br13 0.00323 0.00420 -0.00414
Br14 0.00097 -0.00133 0.00188
Br15 -0.00007 0.00070 -0.00027
Br16 -0.00006 0.00066 0.00118
Br17 0.00481 0.00550 0.00184
Br18 0.00082 -0.00050 -0.00053
Br19 0.00037 0.00005 0.00007
Br20 0.00069 -0.00119 -0.00007
Br21 -0.00021 0.00074 -0.00011
Br22 -0.00113 0.00430 -0.00075
Br23 -0.00041 0.00011 0.00002
Br24 -0.00162 -0.00221 -0.00550
Br25 -0.00345 0.00600 -0.00283
Br26 0.00070 0.00027 0.00044
Br27 0.00032 0.00015 0.00003
Br28 0.00023 -0.00003 0.00016
Np1 -0.00191 -0.00058 -0.00118
Np2 -0.00386 0.00167 0.00059
Np3 0.00087 -0.00199 -0.00063
Np4 0.00121 -0.00004 -0.00087
Np5 0.02549 0.04226 -0.04145

Br8 moved by -0.00387 -0.01449 -0.00043; energy -155672.468659
K1 0.00020 -0.00035 -0.00001
K2 0.00098 -0.00428 -0.00104
K3 -0.00025 0.00006 0.00022
Br1 -0.00025 0.00080 0.00026
Br2 0.00110 0.00014 -0.00019
Br3 0.00024 0.00020 0.00050
Br4 0.00016 -0.00016 -0.00094
Br5 -0.00017 0.00067 0.00084
Br6 0.00030 -0.00007 -0.00001
Br7 0.00007 -0.00008 -0.00004
Br8 0.03719 0.06262 -0.05048
Br9 -0.00111 0.00050 -0.00024
Br10 -0.00549 0.00486 -0.00130
Br11 0.00002 0.00088 0.00106
Br12 0.00034 -0.00383 -0.00135
Br13 -0.00320 -0.00360 0.00407
Br14 -0.00180 0.00085 -0.00193
Br15 -0.00028 -0.00103 0.00103
Br16 0.00039 -0.00036 0.00047
Br17 -0.00590 -0.00548 -0.00250
Br18 -0.00023 0.00072 -0.00093
Br19 0.00017 0.00053 -0.00048
Br20 -0.00134 -0.00113 -0.00037
Br21 -0.00117 -0.00068 0.00021
Br22 0.00131 -0.00318 -0.00063
Br23 -0.00025 0.00002 -0.00024
Br24 0.00131 0.00142 0.00461
Br25 0.00232 -0.00695 0.00378
Br26 0.00026 0.00030 0.00091
Br27 0.00047 -0.00004 -0.00010
Br28 0.00015 -0.00086 0.00005
Np1 -0.00277 0.00099 -0.00011
Np2 0.00090 -0.00147 -0.00174
Np3 0.00194 0.00128 0.00020
Np4 0.00089 -0.00054 0.00009
Np5 -0.02649 -0.04277 0.04632

Br8 moved by 0.00016 0.00441 0.01433; energy -155672.468856
K1 0.00002 -0.00005 -0.00052
K2 -0.00025 0.00068 0.00047
K3 -0.00019 0.00014 0.00014
Br1 0.00027 0.00027 -0.00004
Br2 0.00078 0.00017 0.00002
Br3 0.00007 0.00027 0.00027
Br4 0.00021 -0.00018 -0.00113
Br5 -0.00035 0.00093 0.00010
Br6 -0.00036 0.00072 0.00139
Br7 0.00049 -0.00043 0.00020
Br8 0.02404 0.02485 -0.05155
Br9 -0.00039 0.00060 0.00501
Br10 -0.00220 0.00180 0.00056
Br11 0.00000 0.00024 0.00065
Br12 0.00186 0.00046 -0.00012
Br13 -0.00224 -0.00220 0.00352
Br14 -0.00001 -0.00031 -0.00221
Br15 -0.00150 0.00090 0.00278
Br16 0.00013 -0.00011 0.00094
Br17 0.00183 0.00102 -0.00230
Br18 0.00060 -0.00031 -0.00042
Br19 0.00041 0.00053 -0.00008
Br20 -0.00023 -0.00072 -0.00031
Br21 -0.00062 -0.00042 -0.00033
Br22 -0.00039 0.00053 -0.00101
Br23 -0.00021 -0.00024 0.00021
Br24 0.00070 0.00074 0.00733
Br25 0.00195 -0.00300 -0.00093
Br26 0.00071 0.00082 0.00120
Br27 0.00098 -0.00032 -0.00006
Br28 0.00009 -0.00020 0.00015
Np1 -0.00229 0.00041 0.00046
Np2 -0.00245 0.00032 -0.00153
Np3 0.00152 0.00027 0.00088
Np4 0.00068 -0.00110 -0.00327
Np5 -0.02368 -0.02706 0.03955

Br8 moved by -0.00016 -0.00441 -0.01433; energy -155672.468861
K1 0.00032 -0.00089 0.00063
K2 0.00062 -0.00126 -0.00106
K3 -0.00020 -0.00009 0.00064
Br1 -0.00061 0.00121 0.00022
Br2 0.00154 0.00006 0.00002
Br3 0.00016 -0.00001 0.00047
Br4 0.00014 0.00019 -0.00081
Br5 -0.00045 0.00125 0.00147
Br6 0.00049 -0.00022 -0.00090
Br7 -0.00003 0.00002 -0.00032
Br8 -0.02212 -0.02465 0.05110
Br9 -0.00178 -0.00019 -0.00495
Br10 0.00338 -0.00092 -0.00153
Br11 -0.00024 0.00040 0.00034
Br12 0.00033 -0.00256 0.00035
Br13 0.00229 0.00282 -0.00360
Br14 -0.00083 -0.00015 0.00211
Br15 0.00121 -0.00128 -0.00202
Br16 0.00020 0.00040 0.00072
Br17 -0.00281 -0.00080 0.00160
Br18 0.00000 0.00054 -0.00106
Br19 0.00014 0.00006 -0.00036
Br20 -0.00045 -0.00160 -0.00015
Br21 -0.00075 0.00048 0.00043
Br22 0.00068 0.00050 -0.00036
Br23 -0.00047 0.00037 -0.00039
Br24 -0.00103 -0.00154 -0.00789
Br25 -0.00312 0.00217 0.00177
Br26 0.00024 -0.00026 0.00014
Br27 -0.00019 0.00043 -0.00001
Br28 0.00029 -0.00070 0.00006
Np1 -0.00238 0.00003 -0.00173
Np2 -0.00050 -0.00012 0.00040
Np3 0.00126 -0.00100 -0.00134
Np4 0.00145 0.00053 0.00251
Np5 0.02322 0.02677 -0.03650

Br9 moved by 0.01499 0.00056 -0.00004; energy -155672.468521
K1 0.00219 -0.00153 -0.00001
K2 0.00031 0.00100 -0.00038
K3 -0.00042 0.00063 -0.00034
Br1 0.00001 0.00054 0.00013
Br2 0.00097 0.00020 0.00009
Br3 0.00020 0.00007 0.00065
Br4 0.00007 -0.00010 -0.00079
Br5 -0.00038 0.00103 0.00069
Br6 -0.00201 0.00086 0.00623
Br7 -0.00003 -0.00073 -0.00011
Br8 0.00058 -0.00043 0.00064
Br9 -0.08335 -0.04159 -0.02348
Br10 0.00045 0.00049 -0.00078
Br11 -0.00040 -0.00023 0.00018
Br12 0.00104 -0.00101 0.00009
Br13 0.00013 0.00048 -0.00038
Br14 -0.00080 -0.00053 -0.00016
Br15 0.00760 0.00089 -0.00451
Br16 0.00053 0.00178 0.00195
Br17 0.00025 -0.00073 -0.00001
Br18 -0.00005 -0.00018 -0.00022
Br19 -0.00262 0.00558 -0.00235
Br20 0.00001 -0.00060 -0.00026
Br21 -0.00060 0.00011 -0.00008
Br22 -0.00002 0.00060 -0.00065
Br23 0.01017 -0.00308 0.00139
Br24 -0.00006 -0.00019 -0.00067
Br25 -0.00043 -0.00047 0.00036
Br26 0.00081 -0.00383 -0.00213
Br27 0.00496 0.00794 0.00403
Br28 0.00013 -0.00020 -0.00001
Np1 -0.00230 0.00038 -0.00105
Np2 0.00143 0.00167 0.00074
Np3 0.00141 -0.00131 -0.00057
Np4 0.05993 0.03224 0.01982
Np5 0.00028 0.00026 0.00194

Br9 moved by -0.01499 -0.00056 0.00004; energy -155672.468535
K1 -0.00191 0.00073 0.00013
K2 0.00002 -0.00145 -0.00008
K3 0.00003 -0.00057 0.00110
Br1 -0.00035 0.00093 0.00004
Br2 0.00135 0.00004 -0.00005
Br3 0.00004 0.00018 0.00010
Br4 0.00027 0.00012 -0.00113
Br5 -0.00042 0.00114 0.00087
Br6 0.00225 -0.00036 -0.00574
Br7 0.00050 0.00027 0.00001
Br8 0.00070 -0.00049 -0.00081
Br9 0.08481 0.04432 0.02527
Br10 0.00071 0.00041 -0.00018
Br11 0.00016 0.00087 0.00082
Br12 0.00111 -0.00111 0.00013
Br13 -0.00010 0.00012 0.00032
Br14 -0.00010 0.00010 0.00001
Br15 -0.00798 -0.00131 0.00539
Br16 -0.00019 -0.00151 -0.00032
Br17 -0.00124 0.00095 -0.00069
Br18 0.00062 0.00041 -0.00125
Br19 0.00320 -0.00497 0.00197
Br20 -0.00069 -0.00173 -0.00019
Br21 -0.00078 -0.00005 0.00019
Br22 0.00030 0.00044 -0.00074
Br23 -0.01076 0.00335 -0.00174
Br24 -0.00023 -0.00057 0.00001
Br25 -0.00073 -0.00042 0.00052
Br26 0.00013 0.00423 0.00336
Br27 -0.00426 -0.00764 -0.00402
Br28 0.00025 -0.00070 0.00022
Np1 -0.00237 0.00004 -0.00026
Np2 -0.00424 -0.00144 -0.00184
Np3 0.00137 0.00062 0.00019
Np4 -0.06148 -0.03543 -0.02214
Np5 0.00000 0.00050 0.00054

Br9 moved by 0.00387 0.01449 0.00043; energy -155672.468669
K1 0.00020 -0.00040 0.00016
K2 0.00073 0.00084 0.00024
K3 -0.00042 0.00052 0.00036
Br1 -0.00018 0.00069 0.00014
Br2 0.00116 0.00015 0.00005
Br3 0.00028 -0.00007 0.00072
Br4 0.00011 -0.00009 -0.00085
Br5 -0.00035 0.00116 0.00109
Br6 -0.00056 0.00043 0.00488
Br7 -0.00033 0.00120 -0.00086
Br8 0.00055 -0.00074 0.00075
Br9 -0.06182 -0.05151 -0.02189
Br10 0.00045 0.00045 -0.00056
Br11 -0.00012 0.00028 0.00050
Br12 0.00109 -0.00103 0.00051
Br13 -0.00007 0.00031 0.00016
Br14 -0.00019 -0.00064 0.00018
Br15 0.00227 -0.00084 -0.00361
Br16 0.00095 0.00347 0.00317
Br17 -0.00010 -0.00039 0.00011
Br18 0.00013 0.00022 -0.00074
Br19 0.00181 0.00717 -0.00048
Br20 0.00018 -0.00072 -0.00024
Br21 -0.00065 -0.00001 -0.00016
Br22 0.00038 0.00083 -0.00042
Br23 0.00246 -0.00462 -0.00107
Br24 -0.00010 -0.00030 -0.00102
Br25 -0.00048 -0.00049 0.00045
Br26 0.00109 0.00006 0.00084
Br27 0.00372 0.00641 0.00301
Br28 -0.00009 0.00033 -0.00031
Np1 -0.00242 0.00045 -0.00143
Np2 -0.00148 -0.00134 -0.00069
Np3 0.00163 -0.00254 -0.00160
Np4 0.04974 0.04026 0.01770
Np5 0.00042 0.00052 0.00089

Br9 moved by -0.00387 -0.01449 -0.00043; energy -155672.468663
K1 0.00007 -0.00040 -0.00002
K2 -0.00040 -0.00134 -0.00069
K3 0.00004 -0.00045 0.00040
Br1 -0.00015 0.00078 0.00004
Br2 0.00117 0.00009 -0.00001
Br3 -0.00005 0.00033 0.00004
Br4 0.00024 0.00011 -0.00108
Br5 -0.00044 0.00101 0.00048
Br6 0.00070 0.00004 -0.00441
Br7 0.00077 -0.00158 0.00073
Br8 0.00073 -0.00019 -0.00089
Br9 0.06224 0.05295 0.02310
Br10 0.00071 0.00044 -0.00039
Br11 -0.00011 0.00037 0.00050
Br12 0.00106 -0.00109 -0.00028
Br13 0.00009 0.00030 -0.00021
Br14 -0.00067 0.00020 -0.00032
Br15 -0.00257 0.00051 0.00435
Br16 -0.00057 -0.00309 -0.00145
Br17 -0.00089 0.00059 -0.00081
Br18 0.00044 0.00002 -0.00075
Br19 -0.00132 -0.00674 0.00005
Br20 -0.00084 -0.00160 -0.00021
Br21 -0.00073 0.00006 0.00026
Br22 -0.00010 0.00022 -0.00095
Br23 -0.00305 0.00475 0.00083
Br24 -0.00020 -0.00047 0.00033
Br25 -0.00067 -0.00041 0.00044
Br26 -0.00013 0.00050 0.00051
Br27 -0.00289 -0.00636 -0.00308
Br28 0.00046 -0.00120 0.00050
Np1 -0.00226 -0.00003 0.00010
Np2 -0.00143 0.00148 -0.00044
Np3 0.00114 0.00178 0.00117
Np4 -0.05025 -0.04186 -0.01940
Np5 -0.00012 0.00025 0.00156

Br9 moved by 0.00016 0.00441 0.01433; energy -155672.468914
K1 0.00032 -0.00053 0.00076
K2 0.00008 0.00070 -0.00015
K3 -0.00042 0.00042 -0.00004
Br1 -0.00008 0.00064 0.00015
Br2 0.00107 0.00018 0.00008
Br3 0.00032 -0.00006 0.00077
Br4 0.00005 0.00010 -0.00072
Br5 -0.00035 0.00112 0.00120
Br6 0.00214 0.00258 0.00465
Br7 0.00029 0.00020 -0.00022
Br8 0.00084 -0.00039 0.00511
Br9 -0.03650 -0.02803 -0.02680
Br10 0.00042 0.00047 -0.00046
Br11 -0.00005 0.00026 0.00063
Br12 0.00109 -0.00106 0.00055
Br13 -0.00011 0.00026 0.00027
Br14 0.00023 -0.00099 0.00052
Br15 -0.00180 -0.00261 -0.00096
Br16 0.00078 0.00208 0.00203
Br17 -0.00022 0.00082 -0.00029
Br18 0.00042 0.00001 -0.00075
Br19 -0.00055 0.00303 -0.00194
Br20 -0.00029 -0.00134 -0.00030
Br21 -0.00075 -0.00016 0.00005
Br22 0.00045 0.00061 -0.00062
Br23 0.00138 -0.00327 -0.00007
Br24 -0.00008 -0.00028 -0.00171
Br25 -0.00054 -0.00042 0.00055
Br26 0.00091 0.00099 0.00116
Br27 0.00285 0.00402 0.00251
Br28 0.00003 -0.00008 -0.00020
Np1 -0.00237 0.00034 -0.00182
Np2 -0.00294 -0.00024 -0.00146
Np3 0.00175 -0.00128 -0.00108
Np4 0.03146 0.02154 0.01821
Np5 0.00019 0.00035 0.00038

Br9 moved by -0.00016 -0.00441 -0.01433; energy -155672.468910
K1 0.00001 -0.00038 -0.00063
K2 0.00023 -0.00113 -0.00033
K3 0.00004 -0.00036 0.00080
Br1 -0.00025 0.00082 0.00003
Br2 0.00125 0.00007 -0.00004
Br3 -0.00009 0.00032 -0.00001
Br4 0.00030 -0.00009 -0.00120
Br5 -0.00044 0.00105 0.00037
Br6 -0.00210 -0.00218 -0.00424
Br7 0.00017 -0.00063 0.00011
Br8 0.00047 -0.00053 -0.00505
Br9 0.03520 0.02892 0.02684
Br10 0.00074 0.00042 -0.00050
Br11 -0.00018 0.00039 0.00037
Br12 0.00106 -0.00106 -0.00033
Br13 0.00014 0.00035 -0.00031
Br14 -0.00107 0.00054 -0.00064
Br15 0.00152 0.00225 0.00171
Br16 -0.00042 -0.00176 -0.00037
Br17 -0.00077 -0.00061 -0.00042
Br18 0.00016 0.00021 -0.00072
Br19 0.00113 -0.00239 0.00153
Br20 -0.00037 -0.00098 -0.00016
Br21 -0.00063 0.00021 0.00005
Br22 -0.00016 0.00044 -0.00076
Br23 -0.00206 0.00338 -0.00014
Br24 -0.00023 -0.00050 0.00097
Br25 -0.00062 -0.00047 0.00034
Br26 0.00004 -0.00045 0.00017
Br27 -0.00199 -0.00395 -0.00257
Br28 0.00034 -0.00080 0.00039
Np1 -0.00230 0.00008 0.00050
Np2 0.00001 0.00043 0.00032
Np3 0.00102 0.00052 0.00066
Np4 -0.03025 -0.02255 -0.01886
Np5 0.00009 0.00041 0.00210

Br10 moved by 0.01499 0.00056 -0.00004; energy -155672.468387
K1 0.00021 -0.00046 -0.00004
K2 -0.00007 -0.00008 0.00023
K3 -0.00017 0.00020 0.00045
Br1 0.00034 0.00057 0.00029
Br2 0.00097 0.00007 -0.00006
Br3 0.00017 0.00034 0.00037
Br4 0.00030 -0.00056 -0.00136
Br5 -0.00008 0.00051 0.00084
Br6 0.00001 0.00031 0.00031
Br7 0.00031 -0.00022 0.00000
Br8 0.01119 0.00290 -0.00414
Br9 -0.00119 0.00009 -0.00004
Br10 -0.10835 0.06895 -0.00094
Br11 -0.00001 0.00044 0.00079
Br12 0.00393 -0.00762 0.00065
Br13 -0.00270 -0.00215 0.00325
Br14 -0.00008 0.00008 -0.00112
Br15 -0.00008 -0.00047 0.00146
Br16 0.00012 0.00028 0.00104
Br17 -0.00252 -0.00154 -0.00416
Br18 0.00029 0.00011 -0.00078
Br19 0.00017 0.00048 -0.00046
Br20 -0.00097 -0.00174 -0.00021
Br21 -0.00079 -0.00042 -0.00077
Br22 0.00020 0.00039 -0.00057
Br23 -0.00031 0.00000 -0.00004
Br24 0.00374 0.00169 0.00231
Br25 0.00903 -0.00700 0.00020
Br26 0.00050 0.00036 0.00114
Br27 0.00036 0.00003 -0.00013
Br28 0.00038 -0.00090 0.00034
Np1 -0.00249 0.00145 0.00112
Np2 -0.00158 -0.00005 -0.00101
Np3 0.00137 0.00107 -0.00166
Np4 0.00162 -0.00055 -0.00067
Np5 0.08619 -0.05656 0.00336

Br10 moved by -0.01499 -0.00056 0.00004; energy -155672.468391
K1 0.00013 -0.00048 0.00015
K2 0.00037 -0.00034 -0.00074
K3 -0.00021 -0.00014 0.00032
Br1 -0.00062 0.00092 -0.00009
Br2 0.00128 0.00020 0.00010
Br3 0.00006 -0.00009 0.00039
Br4 0.00005 0.00057 -0.00056
Br5 -0.00072 0.00166 0.00070
Br6 0.00013 0.00012 0.00020
Br7 0.00015 -0.00018 -0.00012
Br8 -0.01000 -0.00387 0.00392
Br9 -0.00094 0.00028 0.00024
Br10 0.10501 -0.06441 0.00005
Br11 -0.00023 0.00020 0.00022
Br12 -0.00177 0.00559 -0.00046
Br13 0.00269 0.00282 -0.00336
Br14 -0.00077 -0.00057 0.00106
Br15 -0.00025 0.00019 -0.00066
Br16 0.00022 0.00000 0.00062
Br17 0.00149 0.00179 0.00350
Br18 0.00032 0.00012 -0.00069
Br19 0.00035 0.00010 0.00006
Br20 0.00030 -0.00058 -0.00024
Br21 -0.00055 0.00052 0.00084
Br22 0.00005 0.00064 -0.00080
Br23 -0.00033 0.00014 -0.00020
Br24 -0.00394 -0.00252 -0.00301
Br25 -0.01018 0.00608 0.00068
Br26 0.00046 0.00022 0.00019
Br27 0.00039 0.00011 0.00010
Br28 0.00000 0.00001 -0.00014
Np1 -0.00220 -0.00101 -0.00242
Np2 -0.00142 0.00023 -0.00010
Np3 0.00143 -0.00177 0.00125
Np4 0.00054 -0.00004 -0.00013
Np5 -0.08129 0.05350 -0.00086

Br10 moved by 0.00387 0.01449 0.00043; energy -155672.468946
K1 0.00016 -0.00042 0.00020
K2 0.00017 -0.00021 -0.00044
K3 -0.00018 -0.00012 0.00021
Br1 0.00111 0.00156 0.00066
Br2 0.00126 0.00007 0.00005
Br3 0.00017 -0.00003 0.00039
Br4 0.00012 0.00040 -0.00060
Br5 -0.00065 0.00156 0.00063
Br6 -0.00001 0.00027 0.00050
Br7 0.00022 -0.00015 -0.00009
Br8 0.00224 -0.00372 0.00159
Br9 -0.00108 0.00017 0.00009
Br10 0.03884 -0.04196 0.00211
Br11 -0.00015 0.00026 0.00038
Br12 -0.00453 0.00766 -0.00102
Br13 -0.00169 0.00415 -0.00319
Br14 -0.00029 -0.00042 -0.00021
Br15 -0.00029 0.00013 0.00088
Br16 0.00028 -0.00004 0.00062
Br17 -0.00226 0.00288 0.00178
Br18 0.00042 0.00005 -0.00077
Br19 0.00028 0.00023 -0.00011
Br20 0.00028 -0.00101 -0.00020
Br21 -0.00048 0.00094 -0.00069
Br22 0.00022 0.00058 -0.00074
Br23 -0.00036 0.00000 0.00007
Br24 0.00157 -0.00132 -0.00084
Br25 -0.00260 0.00270 0.00070
Br26 0.00054 0.00022 0.00045
Br27 0.00039 0.00011 -0.00001
Br28 0.00004 -0.00009 -0.00014
Np1 -0.00282 -0.00066 -0.00154
Np2 -0.00194 0.00012 -0.00020
Np3 0.00115 -0.00146 0.00097
Np4 0.00129 -0.00030 -0.00095
Np5 -0.03144 0.02787 -0.00057

Br10 moved by -0.00387 -0.01449 -0.00043; energy -155672.468931
K1 0.00018 -0.00052 -0.00008
K2 0.00013 -0.00021 -0.00007
K3 -0.00020 0.00017 0.00056
Br1 -0.00140 -0.00004 -0.00045
Br2 0.00106 0.00018 -0.00001
Br3 0.00006 0.00029 0.00037
Br4 0.00023 -0.00038 -0.00132
Br5 -0.00015 0.00062 0.00094
Br6 0.00015 0.00023 -0.00002
Br7 0.00024 -0.00025 -0.00003
Br8 -0.00101 0.00276 -0.00166
Br9 -0.00107 0.00023 0.00012
Br10 -0.03804 0.04251 -0.00310
Br11 -0.00008 0.00039 0.00062
Br12 0.00649 -0.00955 0.00121
Br13 0.00179 -0.00364 0.00320
Br14 -0.00059 -0.00002 0.00006
Br15 -0.00001 -0.00052 -0.00010
Br16 0.00006 0.00032 0.00103
Br17 0.00132 -0.00274 -0.00251
Br18 0.00017 0.00018 -0.00071
Br19 0.00027 0.00034 -0.00034
Br20 -0.00094 -0.00127 -0.00025
Br21 -0.00090 -0.00087 0.00077
Br22 0.00007 0.00048 -0.00065
Br23 -0.00031 0.00013 -0.00025
Br24 -0.00188 0.00056 0.00014
Br25 0.00138 -0.00357 0.00019
Br26 0.00039 0.00036 0.00090
Br27 0.00039 0.00000 -0.00005
Br28 0.00033 -0.00079 0.00033
Np1 -0.00187 0.00108 0.00021
Np2 -0.00096 0.00002 -0.00091
Np3 0.00160 0.00069 -0.00138
Np4 0.00085 -0.00025 0.00022
Np5 0.03223 -0.02690 0.00302

Br10 moved by 0.00016 0.00441 0.01433; energy -155672.469047
K1 0.00019 -0.00033 -0.00003
K2 0.00010 -0.00040 -0.00043
K3 -0.00020 0.00001 0.00016
Br1 0.00099 0.00107 0.00050
Br2 0.00097 0.00017 0.00009
Br3 0.00013 -0.00007 0.00022
Br4 0.00014 0.00019 -0.00082
Br5 -0.00051 0.00130 0.00044
Br6 -0.00007 0.00034 0.00072
Br7 0.00033 -0.00039 0.00008
Br8 -0.00066 -0.00067 0.00148
Br9 -0.00136 0.00020 0.00015
Br10 0.01927 -0.01410 -0.01262
Br11 -0.00022 0.00016 0.00034
Br12 -0.00012 0.00097 -0.00146
Br13 0.00089 0.00025 -0.00031
Br14 -0.00074 -0.00018 -0.00043
Br15 -0.00077 0.00105 0.00394
Br16 0.00019 0.00010 0.00068
Br17 -0.00232 0.00285 0.00150
Br18 0.00014 0.00009 -0.00048
Br19 0.00026 0.00042 -0.00017
Br20 0.00009 -0.00114 -0.00023
Br21 -0.00160 -0.00229 0.00478
Br22 -0.00006 0.00062 -0.00068
Br23 -0.00033 -0.00014 0.00024
Br24 0.00073 -0.00109 0.00081
Br25 -0.00181 0.00121 0.00090
Br26 0.00059 0.00051 0.00059
Br27 0.00075 0.00009 0.00012
Br28 0.00014 -0.00025 0.00002
Np1 -0.00267 -0.00023 -0.00058
Np2 -0.00081 0.00031 -0.00123
Np3 0.00132 -0.00094 0.00058
Np4 0.00169 -0.00066 -0.00194
Np5 -0.01469 0.01099 0.00308

Br10 moved by -0.00016 -0.00441 -0.01433; energy -155672.469058
K1 0.00014 -0.00061 0.00015
K2 0.00020 -0.00001 -0.00008
K3 -0.00019 0.00004 0.00061
Br1 -0.00129 0.00043 -0.00031
Br2 0.00134 0.00007 -0.00005
Br3 0.00010 0.00032 0.00054
Br4 0.00020 -0.00017 -0.00111
Br5 -0.00029 0.00087 0.00112
Br6 0.00023 0.00015 -0.00024
Br7 0.00012 -0.00002 -0.00020
Br8 0.00188 -0.00030 -0.00153
Br9 -0.00079 0.00019 0.00009
Br10 -0.01776 0.01481 0.01153
Br11 -0.00001 0.00049 0.00066
Br12 0.00230 -0.00313 0.00167
Br13 -0.00086 0.00039 0.00022
Br14 -0.00014 -0.00025 0.00029
Br15 0.00045 -0.00146 -0.00333
Br16 0.00015 0.00018 0.00098
Br17 0.00138 -0.00272 -0.00222
Br18 0.00044 0.00015 -0.00101
Br19 0.00028 0.00015 -0.00025
Br20 -0.00075 -0.00115 -0.00022
Br21 0.00020 0.00228 -0.00452
Br22 0.00035 0.00043 -0.00069
Br23 -0.00033 0.00029 -0.00045
Br24 -0.00102 0.00031 -0.00150
Br25 0.00058 -0.00204 -0.00002
Br26 0.00035 0.00005 0.00074
Br27 0.00003 0.00002 -0.00019
Br28 0.00024 -0.00064 0.00018
Np1 -0.00201 0.00064 -0.00073
Np2 -0.00207 -0.00016 0.00011
Np3 0.00143 0.00018 -0.00100
Np4 0.00043 0.00011 0.00121
Np5 0.01467 -0.00989 -0.00046

Br11 moved by 0.01499 0.00056 -0.00004; energy -155672.468892
K1 0.00033 -0.00028 -0.00029
K2 0.00015 -0.00020 -0.00051
K3 -0.00067 -0.00037 0.00071
Br1 0.00025 0.00028 0.00020
Br2 0.00122 0.00081 0.00026
Br3 0.00009 0.00026 0.00036
Br4 0.00116 -0.00076 -0.00068
Br5 -0.00039 0.00102 0.00107
Br6 -0.00006 0.00063 -0.00011
Br7 0.00391 -0.00103 0.00335
Br8 0.00055 -0.00062 0.00014
Br9 -0.00139 0.00029 0.00014
Br10 0.00069 0.00038 -0.00057
Br11 -0.03572 -0.03522 -0.03777
Br12 0.00110 -0.00103 0.00045
Br13 0.00345 -0.00006 0.00304
Br14 -0.00249 -0.00107 -0.00119
Br15 -0.00018 -0.00021 0.00061
Br16 0.00010 0.00026 0.00114
Br17 -0.00054 0.00013 -0.00033
Br18 -0.00303 -0.00116 0.00048
Br19 0.00030 0.00050 -0.00016
Br20 -0.00027 -0.00109 -0.00014
Br21 0.00201 0.00330 -0.00085
Br22 0.00014 0.00052 -0.00059
Br23 -0.00057 0.00048 -0.00050
Br24 0.00001 -0.00005 -0.00003
Br25 -0.00012 -0.00059 0.00065
Br26 0.00303 0.00318 0.00214
Br27 0.00095 -0.00005 -0.00012
Br28 0.00031 -0.00055 0.00035
Np1 -0.00247 -0.00040 -0.00125
Np2 0.02613 0.03324 0.03073
Np3 0.00128 -0.00043 -0.00106
Np4 0.00117 -0.00104 -0.00025
Np5 -0.00045 0.00094 0.00056

Br11 moved by -0.01499 -0.00056 0.00004; energy -155672.468896
K1 0.00001 -0.00067 0.00042
K2 0.00015 -0.00021 0.00001
K3 0.00029 0.00048 0.00005
Br1 -0.00058 0.00120 -0.00002
Br2 0.00110 -0.00057 -0.00021
Br3 0.00014 0.00000 0.00039
Br4 -0.00080 0.00074 -0.00124
Br5 -0.00041 0.00116 0.00050
Br6 0.00018 -0.00012 0.00058
Br7 -0.00343 0.00065 -0.00341
Br8 0.00071 -0.00032 -0.00021
Br9 -0.00077 0.00012 0.00006
Br10 0.00047 0.00051 -0.00038
Br11 0.03540 0.03489 0.03799
Br12 0.00105 -0.00109 -0.00022
Br13 -0.00353 0.00069 -0.00320
Br14 0.00163 0.00059 0.00104
Br15 -0.00010 -0.00019 0.00018
Br16 0.00024 0.00002 0.00051
Br17 -0.00047 0.00006 -0.00039
Br18 0.00360 0.00138 -0.00197
Br19 0.00027 0.00009 -0.00029
Br20 -0.00040 -0.00122 -0.00031
Br21 -0.00336 -0.00318 0.00097
Br22 0.00015 0.00054 -0.00079
Br23 -0.00012 -0.00035 0.00031
Br24 -0.00032 -0.00073 -0.00066
Br25 -0.00103 -0.00031 0.00024
Br26 -0.00211 -0.00265 -0.00081
Br27 -0.00016 0.00015 0.00007
Br28 0.00006 -0.00034 -0.00015
Np1 -0.00220 0.00081 -0.00008
Np2 -0.02890 -0.03215 -0.03100
Np3 0.00148 -0.00033 0.00063
Np4 0.00097 0.00049 -0.00047
Np5 0.00077 -0.00013 0.00188

Br11 moved by 0.00387 0.01449 0.00043; energy -155672.468497
K1 0.00028 -0.00004 -0.00033
K2 0.00012 -0.00013 -0.00059
K3 0.00081 0.00981 -0.00145
Br1 0.00136 -0.00066 0.00030
Br2 0.00083 0.00211 0.00108
Br3 0.00004 0.00098 0.00026
Br4 -0.00163 0.00228 0.00144
Br5 -0.00030 0.00086 0.00154
Br6 -0.00011 0.00087 -0.00065
Br7 0.00294 -0.00540 0.00111
Br8 0.00036 -0.00103 0.00009
Br9 -0.00169 0.00031 0.00006
Br10 0.00072 0.00034 -0.00064
Br11 -0.04236 -0.08063 -0.05485
Br12 0.00107 -0.00089 0.00095
Br13 0.00050 -0.00029 0.00063
Br14 -0.00325 0.00669 0.00055
Br15 -0.00019 -0.00019 0.00057
Br16 0.00004 0.00031 0.00130
Br17 -0.00057 0.00010 -0.00035
Br18 -0.00351 -0.00093 0.00268
Br19 0.00019 0.00079 -0.00016
Br20 -0.00030 -0.00109 -0.00007
Br21 0.00382 0.00393 -0.00158
Br22 0.00018 0.00055 -0.00054
Br23 -0.00085 0.00116 -0.00123
Br24 -0.00050 0.00043 0.00055
Br25 0.00025 -0.00084 0.00074
Br26 0.00505 0.00589 0.00314
Br27 0.00126 -0.00026 -0.00024
Br28 0.00044 -0.00066 0.00056
Np1 -0.00220 -0.00228 -0.00381
Np2 0.03502 0.05828 0.04995
Np3 0.00123 -0.00046 -0.00181
Np4 0.00143 -0.00205 0.00052
Np5 -0.00048 0.00215 0.00025

Br11 moved by -0.00387 -0.01449 -0.00043; energy -155672.468498
K1 0.00006 -0.00091 0.00046
K2 0.00018 -0.00029 0.00009
K3 -0.00125 -0.01057 0.00240
Br1 -0.00172 0.00216 -0.00013
Br2 0.00150 -0.00192 -0.00106
Br3 0.00020 -0.00073 0.00049
Br4 0.00199 -0.00227 -0.00338
Br5 -0.00050 0.00132 0.00002
Br6 0.00025 -0.00037 0.00113
Br7 -0.00250 0.00494 -0.00128
Br8 0.00089 0.00008 -0.00017
Br9 -0.00046 0.00009 0.00016
Br10 0.00043 0.00055 -0.00031
Br11 0.04027 0.07967 0.05282
Br12 0.00108 -0.00123 -0.00073
Br13 -0.00044 0.00088 -0.00066
Br14 0.00236 -0.00700 -0.00062
Br15 -0.00011 -0.00021 0.00021
Br16 0.00030 -0.00003 0.00035
Br17 -0.00044 0.00011 -0.00037
Br18 0.00406 0.00113 -0.00417
Br19 0.00036 -0.00022 -0.00028
Br20 -0.00036 -0.00122 -0.00038
Br21 -0.00513 -0.00380 0.00170
Br22 0.00011 0.00051 -0.00084
Br23 0.00018 -0.00103 0.00105
Br24 0.00019 -0.00122 -0.00126
Br25 -0.00140 -0.00007 0.00017
Br26 -0.00410 -0.00530 -0.00180
Br27 -0.00048 0.00037 0.00018
Br28 -0.00007 -0.00023 -0.00037
Np1 -0.00248 0.00270 0.00251
Np2 -0.03603 -0.05579 -0.04820
Np3 0.00154 -0.00029 0.00139
Np4 0.00072 0.00150 -0.00127
Np5 0.00079 -0.00130 0.00216

Br11 moved by 0.00016 0.00441 0.01433; energy -155672.468535
K1 0.00023 -0.00009 -0.00076
K2 0.00012 -0.00015 -0.00082
K3 0.00002 -0.00193 0.00105
Br1 0.00094 -0.00013 0.00030
Br2 0.00117 0.00202 0.00098
Br3 -0.00015 0.00078 0.00011
Br4 -0.00127 0.00186 0.00083
Br5 -0.00033 0.00096 0.00153
Br6 0.00002 0.00067 -0.00047
Br7 0.00474 -0.00292 0.00239
Br8 0.00030 -0.00112 0.00030
Br9 -0.00155 0.00028 0.00020
Br10 0.00089 0.00022 -0.00062
Br11 -0.04596 -0.06539 -0.06900
Br12 0.00111 -0.00097 0.00098
Br13 0.00290 -0.00095 0.00221
Br14 -0.00306 0.00398 -0.00053
Br15 -0.00033 -0.00015 0.00087
Br16 -0.00001 0.00042 0.00146
Br17 -0.00058 0.00031 -0.00020
Br18 -0.00193 0.00148 0.00337
Br19 0.00025 0.00061 -0.00002
Br20 -0.00025 -0.00114 -0.00005
Br21 0.00099 0.00128 -0.00276
Br22 0.00017 0.00053 -0.00046
Br23 -0.00048 0.00019 -0.00051
Br24 -0.00037 -0.00022 0.00007
Br25 0.00033 -0.00110 0.00264
Br26 0.00527 0.00588 0.00378
Br27 0.00118 -0.00026 -0.00027
Br28 0.00049 -0.00069 0.00068
Np1 -0.00232 -0.00190 -0.00295
Np2 0.03580 0.05626 0.05914
Np3 0.00128 -0.00048 -0.00229
Np4 0.00112 -0.00107 -0.00033
Np5 -0.00073 0.00289 -0.00081

Br11 moved by -0.00016 -0.00441 -0.01433; energy -155672.468533
K1 0.00011 -0.00086 0.00089
K2 0.00018 -0.00025 0.00033
K3 -0.00041 0.00199 -0.00030
Br1 -0.00127 0.00161 -0.00013
Br2 0.00114 -0.00183 -0.00095
Br3 0.00039 -0.00052 0.00065
Br4 0.00161 -0.00183 -0.00273
Br5 -0.00047 0.00121 0.00004
Br6 0.00015 -0.00020 0.00095
Br7 -0.00422 0.00247 -0.00250
Br8 0.00096 0.00018 -0.00038
Br9 -0.00060 0.00009 0.00004
Br10 0.00026 0.00067 -0.00033
Br11 0.04350 0.06293 0.06788
Br12 0.00105 -0.00115 -0.00075
Br13 -0.00293 0.00156 -0.00228
Br14 0.00219 -0.00444 0.00039
Br15 -0.00001 -0.00020 -0.00011
Br16 0.00035 -0.00014 0.00019
Br17 -0.00040 -0.00013 -0.00052
Br18 0.00252 -0.00122 -0.00478
Br19 0.00027 -0.00004 -0.00039
Br20 -0.00042 -0.00116 -0.00040
Br21 -0.00240 -0.00126 0.00285
Br22 0.00011 0.00052 -0.00092
Br23 -0.00017 -0.00002 0.00026
Br24 0.00007 -0.00056 -0.00077
Br25 -0.00149 0.00022 -0.00184
Br26 -0.00430 -0.00527 -0.00240
Br27 -0.00040 0.00038 0.00019
Br28 -0.00011 -0.00020 -0.00048
Np1 -0.00236 0.00230 0.00160
Np2 -0.03648 -0.05297 -0.05804
Np3 0.00149 -0.00027 0.00187
Np4 0.00103 0.00047 -0.00038
Np5 0.00108 -0.00208 0.00325

Br12 moved by 0.01499 0.00056 -0.00004; energy -155672.468897
K1 0.00018 -0.00056 -0.00017
K2 0.00005 -0.00003 -0.00018
K3 -0.00021 0.00006 0.00029
Br1 0.00277 0.00117 -0.00196
Br2 0.00230 0.00349 0.00351
Br3 -0.00038 0.00101 0.00070
Br4 0.00098 -0.00091 -0.00220
Br5 0.00069 -0.00298 -0.00022
Br6 0.00005 0.00028 0.00028
Br7 0.00030 -0.00031 -0.00002
Br8 0.00102 0.00029 0.00058
Br9 -0.00111 0.00020 0.00013
Br10 0.00342 -0.00575 0.00021
Br11 -0.00009 0.00031 0.00054
Br12 -0.03871 0.03242 0.00295
Br13 -0.00007 0.00023 0.00013
Br14 -0.00029 -0.00036 -0.00014
Br15 -0.00015 -0.00025 0.00054
Br16 -0.00041 0.00089 0.00074
Br17 -0.00070 0.00013 -0.00068
Br18 0.00035 0.00002 -0.00061
Br19 0.00027 0.00028 -0.00020
Br20 -0.00137 -0.00020 -0.00132
Br21 -0.00069 -0.00003 0.00004
Br22 0.00863 0.00091 0.00113
Br23 -0.00034 0.00010 -0.00005
Br24 0.00025 0.00003 -0.00067
Br25 -0.00033 -0.00077 0.00040
Br26 0.00052 0.00034 0.00070
Br27 0.00040 0.00005 -0.00003
Br28 0.00139 -0.00173 0.00149
Np1 0.00757 -0.01299 -0.01912
Np2 -0.00174 0.00027 -0.00076
Np3 0.01429 -0.01636 0.01326
Np4 0.00113 -0.00029 -0.00049
Np5 0.00002 0.00104 0.00120

Br12 moved by -0.01499 -0.00056 0.00004; energy -155672.468867
K1 0.00016 -0.00039 0.00029
K2 0.00026 -0.00038 -0.00032
K3 -0.00018 0.00000 0.00049
Br1 -0.00315 0.00033 0.00222
Br2 0.00003 -0.00320 -0.00343
Br3 0.00061 -0.00074 0.00005
Br4 -0.00062 0.00090 0.00023
Br5 -0.00148 0.00522 0.00182
Br6 0.00011 0.00018 0.00021
Br7 0.00015 -0.00010 -0.00011
Br8 0.00023 -0.00125 -0.00066
Br9 -0.00104 0.00017 0.00011
Br10 -0.00224 0.00654 -0.00115
Br11 -0.00014 0.00034 0.00046
Br12 0.04053 -0.03481 -0.00244
Br13 0.00009 0.00037 -0.00017
Br14 -0.00059 -0.00008 -0.00001
Br15 -0.00017 -0.00011 0.00023
Br16 0.00074 -0.00060 0.00092
Br17 -0.00030 0.00007 -0.00004
Br18 0.00023 0.00023 -0.00088
Br19 0.00026 0.00030 -0.00022
Br20 0.00070 -0.00210 0.00086
Br21 -0.00070 0.00008 0.00006
Br22 -0.00837 0.00020 -0.00269
Br23 -0.00031 0.00004 -0.00017
Br24 -0.00054 -0.00081 0.00001
Br25 -0.00082 -0.00013 0.00049
Br26 0.00043 0.00023 0.00065
Br27 0.00037 0.00007 -0.00006
Br28 -0.00101 0.00082 -0.00127
Np1 -0.01198 0.01342 0.01784
Np2 -0.00115 -0.00012 -0.00038
Np3 -0.01140 0.01584 -0.01397
Np4 0.00102 -0.00027 -0.00024
Np5 0.00027 -0.00024 0.00124

Br12 moved by 0.00387 0.01449 0.00043; energy -155672.468729
K1 0.00020 -0.00040 -0.00001
K2 0.00022 -0.00056 -0.00036
K3 -0.00022 0.00012 0.00026
Br1 0.00017 0.00061 -0.00123
Br2 0.00414 0.00403 0.00413
Br3 0.00093 -0.00115 0.00013
Br4 -0.00014 0.00142 0.00042
Br5 -0.00424 0.00551 0.00198
Br6 0.00016 0.00016 0.00016
Br7 0.00016 -0.00011 -0.00006
Br8 0.00200 0.00215 0.00082
Br9 -0.00103 0.00021 0.00013
Br10 -0.00528 0.00905 -0.00138
Br11 -0.00008 0.00051 0.00057
Br12 0.02612 -0.06659 -0.01219
Br13 0.00015 0.00045 -0.00026
Br14 -0.00054 -0.00005 0.00014
Br15 -0.00021 -0.00007 0.00023
Br16 0.00084 -0.00100 0.00116
Br17 0.00004 -0.00016 -0.00010
Br18 0.00022 0.00022 -0.00083
Br19 0.00018 0.00042 -0.00025
Br20 0.00071 0.00194 -0.00146
Br21 -0.00065 0.00009 0.00009
Br22 0.00133 -0.00161 0.00054
Br23 -0.00029 0.00007 -0.00014
Br24 0.00059 -0.00007 -0.00093
Br25 -0.00105 -0.00011 0.00058
Br26 0.00043 0.00025 0.00066
Br27 0.00039 0.00006 -0.00009
Br28 -0.00132 0.00134 -0.00185
Np1 -0.01368 0.02087 0.02639
Np2 -0.00124 -0.00022 -0.00047
Np3 -0.01054 0.02378 -0.01777
Np4 0.00101 -0.00040 -0.00022
Np5 0.00051 -0.00075 0.00123

Br12 moved by -0.00387 -0.01449 -0.00043; energy -155672.468751
K1 0.00014 -0.00055 0.00014
K2 0.00008 0.00016 -0.00014
K3 -0.00017 -0.00007 0.00053
Br1 -0.00048 0.00086 0.00141
Br2 -0.00177 -0.00369 -0.00398
Br3 -0.00070 0.00142 0.00062
Br4 0.00051 -0.00143 -0.00240
Br5 0.00334 -0.00325 -0.00037
Br6 0.00000 0.00032 0.00032
Br7 0.00030 -0.00029 -0.00006
Br8 -0.00080 -0.00322 -0.00095
Br9 -0.00112 0.00017 0.00009
Br10 0.00663 -0.00838 0.00046
Br11 -0.00015 0.00014 0.00043
Br12 -0.02337 0.06450 0.01240
Br13 -0.00013 0.00014 0.00023
Br14 -0.00034 -0.00039 -0.00030
Br15 -0.00010 -0.00030 0.00054
Br16 -0.00051 0.00130 0.00050
Br17 -0.00104 0.00035 -0.00062
Br18 0.00037 0.00002 -0.00065
Br19 0.00035 0.00016 -0.00017
Br20 -0.00137 -0.00418 0.00097
Br21 -0.00073 -0.00004 0.00001
Br22 -0.00104 0.00266 -0.00190
Br23 -0.00036 0.00007 -0.00008
Br24 -0.00091 -0.00072 0.00029
Br25 -0.00010 -0.00079 0.00031
Br26 0.00051 0.00032 0.00069
Br27 0.00039 0.00005 0.00002
Br28 0.00171 -0.00223 0.00207
Np1 0.00872 -0.02053 -0.02719
Np2 -0.00166 0.00038 -0.00066
Np3 0.01289 -0.02433 0.01675
Np4 0.00113 -0.00016 -0.00050
Np5 -0.00021 0.00156 0.00120

Br12 moved by 0.00016 0.00441 0.01433; energy -155672.468499
K1 0.00006 -0.00074 -0.00158
K2 -0.00004 0.00041 -0.00003
K3 -0.00044 -0.00041 -0.00102
Br1 -0.00682 0.00075 0.00074
Br2 0.00910 0.00487 0.00320
Br3 0.00236 -0.00297 0.00447
Br4 -0.00259 0.00638 0.00652
Br5 -0.00319 0.00502 -0.00821
Br6 -0.00035 0.00030 0.00226
Br7 0.00040 -0.00028 0.00060
Br8 0.00199 0.00149 -0.00044
Br9 -0.00109 0.00059 0.00041
Br10 -0.00090 0.00237 -0.00200
Br11 0.00019 0.00109 0.00118
Br12 0.01497 -0.03527 -0.08338
Br13 0.00035 0.00058 -0.00036
Br14 -0.00035 -0.00026 -0.00108
Br15 0.00004 -0.00120 0.00223
Br16 -0.00006 0.00034 0.00763
Br17 -0.00196 0.00207 -0.00170
Br18 0.00010 -0.00024 0.00036
Br19 0.00053 -0.00007 0.00021
Br20 -0.00457 -0.00630 -0.00111
Br21 -0.00071 0.00002 0.00019
Br22 0.00477 0.00047 0.00100
Br23 -0.00039 0.00024 0.00087
Br24 -0.00105 -0.00183 0.00058
Br25 -0.00117 -0.00049 -0.00032
Br26 0.00067 0.00056 0.00104
Br27 0.00086 -0.00009 0.00013
Br28 0.00354 -0.00470 0.00433
Np1 -0.01977 0.02705 0.05295
Np2 -0.00188 -0.00008 -0.00292
Np3 0.00471 0.00047 0.01267
Np4 0.00170 -0.00088 -0.00426
Np5 0.00098 0.00076 0.00483

Br12 moved by -0.00016 -0.00441 -0.01433; energy -155672.468523
K1 0.00028 -0.00021 0.00169
K2 0.00034 -0.00083 -0.00048
K3 0.00004 0.00046 0.00179
Br1 0.00644 0.00072 -0.00056
Br2 -0.00668 -0.00450 -0.00311
Br3 -0.00210 0.00318 -0.00362
Br4 0.00291 -0.00628 -0.00833
Br5 0.00239 -0.00286 0.00967
Br6 0.00046 0.00016 -0.00177
Br7 0.00008 -0.00010 -0.00072
Br8 -0.00075 -0.00248 0.00034
Br9 -0.00105 -0.00019 -0.00021
Br10 0.00202 -0.00141 0.00104
Br11 -0.00042 -0.00046 -0.00014
Br12 -0.01118 0.03060 0.08049
Br13 -0.00033 0.00006 0.00031
Br14 -0.00053 -0.00020 0.00093
Br15 -0.00031 0.00086 -0.00145
Br16 0.00037 -0.00002 -0.00618
Br17 0.00096 -0.00185 0.00100
Br18 0.00052 0.00049 -0.00181
Br19 0.00004 0.00067 -0.00062
Br20 0.00393 0.00396 0.00068
Br21 -0.00068 0.00001 -0.00009
Br22 -0.00452 0.00058 -0.00235
Br23 -0.00029 -0.00012 -0.00109
Br24 0.00074 0.00101 -0.00127
Br25 0.00001 -0.00041 0.00121
Br26 0.00026 0.00004 0.00030
Br27 -0.00008 0.00019 -0.00017
Br28 -0.00315 0.00377 -0.00412
Np1 0.01373 -0.02466 -0.05079
Np2 -0.00104 0.00023 0.00175
Np3 -0.00221 -0.00075 -0.01348
Np4 0.00044 0.00032 0.00352
Np5 -0.00065 0.00001 -0.00237

Br13 moved by 0.01499 0.00056 -0.00004; energy -155672.468973
K1 0.00012 -0.00050 0.00027
K2 0.00013 -0.00011 0.00007
K3 -0.00010 -0.00009 0.00052
Br1 -0.00009 0.00019 0.00016
Br2 0.00139 0.00024 -0.00002
Br3 0.00035 -0.00014 0.00069
Br4 0.00009 0.00161 -0.00105
Br5 0.00001 0.00081 0.00119
Br6 0.00002 0.00025 0.00015
Br7 0.00032 -0.00011 -0.00010
Br8 0.00342 0.00236 -0.00341
Br9 -0.00095 0.00008 0.00001
Br10 -0.00219 -0.00049 0.00076
Br11 0.00341 -0.00027 0.00368
Br12 0.00099 -0.00089 0.00043
Br13 -0.02582 -0.01093 0.02264
Br14 0.00031 -0.00069 -0.00042
Br15 0.00017 -0.00045 0.00024
Br16 0.00019 0.00011 0.00071
Br17 -0.00152 -0.00043 -0.00163
Br18 0.00058 0.00000 -0.00082
Br19 0.00018 0.00022 -0.00043
Br20 -0.00038 -0.00106 -0.00016
Br21 0.00159 -0.00592 -0.00392
Br22 0.00018 0.00051 -0.00075
Br23 -0.00032 0.00007 -0.00025
Br24 0.00025 0.00148 0.00006
Br25 0.00693 -0.00283 0.00001
Br26 0.00072 0.00070 -0.00020
Br27 0.00004 0.00007 0.00008
Br28 0.00004 -0.00036 -0.00020
Np1 -0.00254 0.00029 -0.00239
Np2 -0.00235 -0.00094 -0.00102
Np3 0.00131 -0.00032 0.00034
Np4 0.00117 0.00001 0.00024
Np5 0.01232 0.01754 -0.01550

Br13 moved by -0.01499 -0.00056 0.00004; energy -155672.468973
K1 0.00022 -0.00044 -0.00015
K2 0.00017 -0.00031 -0.00059
K3 -0.00028 0.00014 0.00025
Br1 -0.00024 0.00129 0.00001
Br2 0.00092 0.00000 0.00006
Br3 -0.00012 0.00040 0.00006
Br4 0.00026 -0.00160 -0.00088
Br5 -0.00081 0.00136 0.00037
Br6 0.00017 0.00019 0.00035
Br7 0.00014 -0.00031 -0.00002
Br8 -0.00216 -0.00332 0.00335
Br9 -0.00119 0.00027 0.00024
Br10 0.00333 0.00138 -0.00171
Br11 -0.00358 0.00087 -0.00259
Br12 0.00116 -0.00123 -0.00021
Br13 0.02579 0.01097 -0.02235
Br14 -0.00120 0.00026 0.00026
Br15 -0.00052 0.00012 0.00052
Br16 0.00015 0.00017 0.00094
Br17 0.00052 0.00064 0.00093
Br18 0.00000 0.00024 -0.00066
Br19 0.00031 0.00035 0.00004
Br20 -0.00028 -0.00125 -0.00029
Br21 -0.00304 0.00605 0.00421
Br22 0.00011 0.00054 -0.00063
Br23 -0.00029 0.00009 0.00001
Br24 -0.00053 -0.00226 -0.00076
Br25 -0.00807 0.00188 0.00076
Br26 0.00024 -0.00012 0.00157
Br27 0.00073 0.00007 -0.00016
Br28 0.00032 -0.00053 0.00040
Np1 -0.00214 0.00014 0.00109
Np2 -0.00047 0.00116 -0.00017
Np3 0.00144 -0.00042 -0.00076
Np4 0.00098 -0.00057 -0.00099
Np5 -0.01204 -0.01619 0.01747

Br13 moved by 0.00387 0.01449 0.00043; energy -155672.468708
K1 0.00011 -0.00052 0.00045
K2 0.00017 -0.00010 0.00012
K3 -0.00015 -0.00041 0.00045
Br1 0.00012 0.00036 0.00022
Br2 0.00107 0.00023 0.00003
Br3 0.00021 0.00021 0.00066
Br4 0.00089 0.00513 -0.00239
Br5 0.00064 0.00258 0.00250
Br6 0.00006 0.00032 0.00008
Br7 0.00004 0.00021 -0.00061
Br8 0.00406 0.00339 -0.00431
Br9 -0.00087 0.00011 0.00006
Br10 -0.00260 0.00469 -0.00160
Br11 0.00051 -0.00029 0.00025
Br12 0.00098 -0.00086 0.00039
Br13 -0.01449 -0.06093 0.01848
Br14 0.00053 -0.00100 -0.00018
Br15 0.00000 -0.00024 -0.00002
Br16 0.00024 0.00010 0.00064
Br17 -0.00129 -0.00141 -0.00112
Br18 0.00106 -0.00010 -0.00145
Br19 0.00019 0.00035 -0.00037
Br20 -0.00031 -0.00101 -0.00030
Br21 -0.00860 0.02157 0.01413
Br22 0.00019 0.00056 -0.00081
Br23 -0.00035 0.00024 -0.00036
Br24 0.00065 0.00142 -0.00018
Br25 0.00279 -0.00382 0.00148
Br26 0.00006 -0.00039 0.00023
Br27 0.00000 0.00011 -0.00018
Br28 0.00012 -0.00045 -0.00008
Np1 -0.00230 0.00032 -0.00293
Np2 -0.00447 -0.00001 0.00417
Np3 0.00110 -0.00039 0.00030
Np4 0.00112 -0.00025 0.00054
Np5 0.01851 0.03025 -0.02834

Br13 moved by -0.00387 -0.01449 -0.00043; energy -155672.468706
K1 0.00023 -0.00042 -0.00033
K2 0.00013 -0.00032 -0.00062
K3 -0.00024 0.00046 0.00031
Br1 -0.00044 0.00111 -0.00005
Br2 0.00125 0.00001 0.00001
Br3 0.00002 0.00005 0.00008
Br4 -0.00058 -0.00530 0.00056
Br5 -0.00149 -0.00045 -0.00098
Br6 0.00009 0.00017 0.00040
Br7 0.00041 -0.00062 0.00049
Br8 -0.00279 -0.00431 0.00423
Br9 -0.00127 0.00028 0.00017
Br10 0.00372 -0.00372 0.00060
Br11 -0.00079 0.00092 0.00072
Br12 0.00117 -0.00127 -0.00017
Br13 0.01410 0.06028 -0.01765
Br14 -0.00142 0.00056 0.00001
Br15 -0.00030 -0.00014 0.00082
Br16 0.00010 0.00018 0.00102
Br17 0.00026 0.00161 0.00041
Br18 -0.00048 0.00034 -0.00004
Br19 0.00036 0.00023 -0.00007
Br20 -0.00036 -0.00130 -0.00015
Br21 0.00681 -0.02104 -0.01342
Br22 0.00010 0.00049 -0.00056
Br23 -0.00031 -0.00010 0.00016
Br24 -0.00093 -0.00217 -0.00050
Br25 -0.00391 0.00293 -0.00057
Br26 0.00088 0.00095 0.00114
Br27 0.00078 0.00000 0.00011
Br28 0.00026 -0.00045 0.00029
Np1 -0.00235 0.00006 0.00167
Np2 0.00162 0.00019 -0.00531
Np3 0.00169 -0.00037 -0.00077
Np4 0.00103 -0.00032 -0.00129
Np5 -0.01731 -0.02852 0.02929

Br13 moved by 0.00016 0.00441 0.01433; energy -155672.468867
K1 0.00024 -0.00043 -0.00013
K2 0.00019 -0.00035 -0.00078
K3 -0.00019 0.00000 0.00047
Br1 -0.00026 0.00099 0.00009
Br2 0.00111 0.00008 0.00008
Br3 -0.00002 0.00025 0.00019
Br4 0.00013 -0.00120 -0.00087
Br5 0.00054 0.00263 0.00192
Br6 0.00019 0.00032 0.00016
Br7 0.00031 -0.00031 -0.00049
Br8 -0.00153 -0.00286 0.00348
Br9 -0.00137 0.00046 0.00030
Br10 0.00307 -0.00225 0.00005
Br11 0.00284 -0.00006 0.00247
Br12 0.00121 -0.00129 -0.00008
Br13 0.01829 -0.00482 -0.04125
Br14 -0.00078 -0.00017 0.00021
Br15 -0.00054 0.00025 0.00077
Br16 0.00024 0.00013 0.00090
Br17 -0.00037 -0.00030 0.00317
Br18 0.00006 0.00013 -0.00085
Br19 0.00041 0.00056 0.00009
Br20 0.00006 -0.00088 -0.00030
Br21 -0.01012 0.02098 0.01275
Br22 -0.00007 0.00038 -0.00074
Br23 -0.00040 0.00012 0.00008
Br24 -0.00068 -0.00146 -0.00183
Br25 -0.00311 0.00139 0.00197
Br26 -0.00072 0.00019 0.00243
Br27 0.00115 -0.00025 0.00001
Br28 0.00038 -0.00061 0.00051
Np1 -0.00267 0.00066 -0.00044
Np2 -0.00138 0.00078 0.00251
Np3 0.00066 -0.00010 -0.00011
Np4 0.00096 -0.00101 -0.00120
Np5 -0.00782 -0.01195 0.01446

Br13 moved by -0.00016 -0.00441 -0.01433; energy -155672.468871
K1 0.00010 -0.00052 0.00024
K2 0.00011 -0.00006 0.00027
K3 -0.00019 0.00005 0.00030
Br1 -0.00005 0.00049 0.00009
Br2 0.00119 0.00016 -0.00004
Br3 0.00024 0.00001 0.00056
Br4 0.00022 0.00121 -0.00108
Br5 -0.00139 -0.00052 -0.00042
Br6 -0.00007 0.00020 0.00032
Br7 0.00016 -0.00011 0.00037
Br8 0.00278 0.00189 -0.00355
Br9 -0.00079 -0.00006 -0.00008
Br10 -0.00193 0.00312 -0.00099
Br11 -0.00302 0.00068 -0.00148
Br12 0.00095 -0.00083 0.00029
Br13 -0.01785 0.00393 0.04040
Br14 -0.00013 -0.00026 -0.00037
Br15 0.00027 -0.00067 0.00003
Br16 0.00010 0.00016 0.00076
Br17 -0.00063 0.00053 -0.00399
Br18 0.00050 0.00011 -0.00062
Br19 0.00015 0.00001 -0.00054
Br20 -0.00073 -0.00143 -0.00015
Br21 0.00797 -0.01977 -0.01162
Br22 0.00036 0.00068 -0.00063
Br23 -0.00027 0.00000 -0.00025
Br24 0.00040 0.00069 0.00118
Br25 0.00203 -0.00230 -0.00109
Br26 0.00169 0.00040 -0.00105
Br27 -0.00036 0.00035 -0.00006
Br28 -0.00001 -0.00027 -0.00031
Np1 -0.00199 -0.00025 -0.00082
Np2 -0.00142 -0.00051 -0.00379
Np3 0.00212 -0.00067 -0.00032
Np4 0.00117 0.00047 0.00044
Np5 0.00830 0.01309 -0.01201

Br14 moved by 0.01499 0.00056 -0.00004; energy -155672.468849
K1 0.00039 -0.00034 -0.00048
K2 0.00025 -0.00046 -0.00068
K3 -0.00021 0.00053 0.00068
Br1 -0.00092 0.00129 0.00046
Br2 0.00176 -0.00012 -0.00020
Br3 0.00145 0.00250 -0.00090
Br4 0.00040 -0.00038 -0.00150
Br5 -0.00034 0.00096 0.00089
Br6 0.00083 -0.00136 -0.00132
Br7 0.00448 -0.00450 0.00279
Br8 0.00118 0.00078 -0.00002
Br9 -0.00144 0.00052 0.00067
Br10 0.00093 0.00051 -0.00081
Br11 -0.00215 -0.00170 -0.00143
Br12 0.00123 -0.00120 0.00025
Br13 0.00072 0.00111 -0.00062
Br14 -0.04337 0.02589 -0.00404
Br15 -0.00034 -0.00009 0.00089
Br16 0.00020 0.00021 0.00100
Br17 -0.00029 0.00063 -0.00029
Br18 -0.00254 0.00069 0.00158
Br19 0.00041 0.00035 0.00006
Br20 -0.00032 -0.00121 -0.00019
Br21 0.00839 0.00204 -0.00134
Br22 0.00001 0.00034 -0.00052
Br23 -0.00029 -0.00007 0.00006
Br24 0.00205 0.00059 -0.00785
Br25 -0.00074 -0.00009 0.00030
Br26 0.00417 0.00163 0.00231
Br27 0.00147 -0.00043 -0.00040
Br28 0.00040 -0.00065 0.00054
Np1 -0.00257 0.00103 -0.00025
Np2 0.02453 -0.02504 0.00886
Np3 0.00132 0.00012 -0.00101
Np4 0.00045 -0.00103 -0.00079
Np5 -0.00148 -0.00300 0.00331

Br14 moved by -0.01499 -0.00056 0.00004; energy -155672.468865
K1 -0.00005 -0.00060 0.00061
K2 0.00006 0.00004 0.00018
K3 -0.00018 -0.00048 0.00010
Br1 0.00062 0.00017 -0.00029
Br2 0.00053 0.00036 0.00025
Br3 -0.00117 -0.00220 0.00165
Br4 -0.00006 0.00040 -0.00042
Br5 -0.00045 0.00121 0.00067
Br6 -0.00066 0.00187 0.00184
Br7 -0.00399 0.00409 -0.00291
Br8 0.00009 -0.00171 -0.00010
Br9 -0.00070 -0.00013 -0.00044
Br10 0.00022 0.00039 -0.00014
Br11 0.00188 0.00237 0.00243
Br12 0.00092 -0.00092 -0.00003
Br13 -0.00070 -0.00051 0.00058
Br14 0.04189 -0.02509 0.00350
Br15 0.00002 -0.00028 -0.00012
Br16 0.00014 0.00007 0.00065
Br17 -0.00071 -0.00043 -0.00044
Br18 0.00312 -0.00047 -0.00303
Br19 0.00012 0.00022 -0.00048
Br20 -0.00034 -0.00109 -0.00026
Br21 -0.00987 -0.00214 0.00128
Br22 0.00027 0.00071 -0.00085
Br23 -0.00036 0.00022 -0.00027
Br24 -0.00249 -0.00139 0.00708
Br25 -0.00041 -0.00081 0.00058
Br26 -0.00319 -0.00108 -0.00085
Br27 -0.00068 0.00056 0.00034
Br28 -0.00003 -0.00024 -0.00034
Np1 -0.00212 -0.00060 -0.00109
Np2 -0.02672 0.02406 -0.00951
Np3 0.00145 -0.00086 0.00060
Np4 0.00168 0.00047 0.00004
Np5 0.00184 0.00384 -0.00080

Br14 moved by 0.00387 0.01449 0.00043; energy -155672.468944
K1 -0.00014 -0.00017 0.00023
K2 0.00015 -0.00008 -0.00002
K3 -0.00046 -0.00011 0.00002
Br1 0.00063 0.00075 0.00004
Br2 0.00097 0.00024 0.00015
Br3 0.00250 0.00387 -0.00138
Br4 -0.00014 0.00038 -0.00024
Br5 -0.00043 0.00115 0.00082
Br6 -0.00012 0.00234 0.00045
Br7 -0.00232 0.00276 -0.00211
Br8 0.00037 -0.00107 0.00010
Br9 -0.00147 -0.00003 -0.00040
Br10 0.00095 0.00018 -0.00046
Br11 -0.00168 0.00673 0.00203
Br12 0.00097 -0.00088 0.00003
Br13 -0.00025 -0.00017 0.00009
Br14 0.01404 -0.03476 0.00442
Br15 0.00003 -0.00022 -0.00019
Br16 0.00004 0.00011 0.00091
Br17 -0.00041 -0.00015 -0.00035
Br18 0.00344 0.00016 -0.00522
Br19 0.00007 0.00068 -0.00059
Br20 -0.00024 -0.00097 -0.00022
Br21 0.00138 -0.00033 0.00198
Br22 0.00015 0.00064 -0.00073
Br23 -0.00017 -0.00019 -0.00050
Br24 0.00060 0.00077 0.00098
Br25 -0.00046 -0.00057 0.00044
Br26 0.00041 -0.00166 0.00020
Br27 0.00029 0.00009 -0.00006
Br28 0.00017 -0.00033 0.00005
Np1 -0.00202 -0.00053 -0.00154
Np2 -0.01862 0.02099 -0.00247
Np3 0.00133 -0.00081 -0.00009
Np4 0.00044 -0.00014 0.00290
Np5 -0.00004 0.00133 0.00073

Br14 moved by -0.00387 -0.01449 -0.00043; energy -155672.468953
K1 0.00048 -0.00079 -0.00009
K2 0.00016 -0.00032 -0.00046
K3 0.00006 0.00017 0.00073
Br1 -0.00092 0.00071 0.00013
Br2 0.00132 0.00000 -0.00011
Br3 -0.00214 -0.00347 0.00207
Br4 0.00048 -0.00035 -0.00167
Br5 -0.00037 0.00102 0.00075
Br6 0.00028 -0.00182 0.00003
Br7 0.00275 -0.00316 0.00198
Br8 0.00089 0.00013 -0.00021
Br9 -0.00068 0.00040 0.00062
Br10 0.00020 0.00070 -0.00049
Br11 0.00152 -0.00626 -0.00107
Br12 0.00118 -0.00123 0.00018
Br13 0.00026 0.00075 -0.00013
Br14 -0.01559 0.03460 -0.00475
Br15 -0.00034 -0.00016 0.00095
Br16 0.00030 0.00017 0.00073
Br17 -0.00059 0.00031 -0.00038
Br18 -0.00290 0.00006 0.00378
Br19 0.00045 -0.00010 0.00015
Br20 -0.00044 -0.00133 -0.00024
Br21 -0.00285 0.00039 -0.00188
Br22 0.00013 0.00042 -0.00065
Br23 -0.00046 0.00033 0.00028
Br24 -0.00096 -0.00158 -0.00165
Br25 -0.00068 -0.00033 0.00045
Br26 0.00054 0.00222 0.00115
Br27 0.00048 0.00004 -0.00002
Br28 0.00019 -0.00056 0.00014
Np1 -0.00265 0.00095 0.00020
Np2 0.01636 -0.02111 0.00155
Np3 0.00144 0.00005 -0.00029
Np4 0.00168 -0.00042 -0.00353
Np5 0.00041 -0.00043 0.00175

Br14 moved by 0.00016 0.00441 0.01433; energy -155672.468972
K1 0.00061 -0.00076 0.00057
K2 0.00033 -0.00035 0.00002
K3 -0.00053 0.00010 -0.00052
Br1 0.00171 -0.00240 -0.00005
Br2 -0.00057 0.00041 0.00039
Br3 0.00023 -0.00018 0.00084
Br4 -0.00029 0.00036 -0.00021
Br5 -0.00055 0.00113 0.00001
Br6 -0.00021 0.00251 0.00127
Br7 0.00097 -0.00119 0.00090
Br8 0.00161 0.00089 -0.00268
Br9 -0.00126 0.00037 0.00041
Br10 -0.00038 0.00052 -0.00084
Br11 -0.00154 0.00332 0.00041
Br12 0.00095 -0.00073 -0.00101
Br13 -0.00044 0.00008 0.00035
Br14 0.00326 -0.00646 -0.02519
Br15 0.00005 -0.00017 -0.00008
Br16 0.00062 -0.00016 -0.00012
Br17 -0.00048 -0.00055 -0.00111
Br18 -0.00267 -0.00143 0.00587
Br19 0.00049 -0.00005 -0.00068
Br20 -0.00028 -0.00091 -0.00038
Br21 0.00032 0.00156 0.00106
Br22 0.00012 0.00051 -0.00097
Br23 -0.00025 0.00016 -0.00022
Br24 -0.00667 -0.00200 0.01219
Br25 -0.00058 -0.00044 0.00007
Br26 0.00176 0.00041 0.00236
Br27 0.00095 -0.00022 -0.00017
Br28 0.00000 -0.00028 -0.00029
Np1 -0.00126 -0.00048 -0.00086
Np2 -0.00033 0.00278 -0.00260
Np3 0.00135 -0.00037 0.00208
Np4 -0.00036 -0.00026 0.00125
Np5 0.00330 0.00429 0.00793

Br14 moved by -0.00016 -0.00441 -0.01433; energy -155672.468971
K1 -0.00027 -0.00019 -0.00043
K2 -0.00003 -0.00005 -0.00051
K3 0.00015 -0.00004 0.00128
Br1 -0.00198 0.00386 0.00023
Br2 0.00285 -0.00016 -0.00034
Br3 -0.00001 0.00038 -0.00004
Br4 0.00063 -0.00034 -0.00170
Br5 -0.00025 0.00104 0.00155
Br6 0.00031 -0.00192 -0.00075
Br7 -0.00057 0.00084 -0.00106
Br8 -0.00036 -0.00187 0.00253
Br9 -0.00089 0.00003 -0.00020
Br10 0.00151 0.00037 -0.00011
Br11 0.00133 -0.00273 0.00063
Br12 0.00119 -0.00138 0.00122
Br13 0.00045 0.00050 -0.00038
Br14 -0.00395 0.00567 0.02635
Br15 -0.00032 -0.00023 0.00086
Br16 -0.00027 0.00043 0.00174
Br17 -0.00053 0.00073 0.00038
Br18 0.00319 0.00160 -0.00722
Br19 0.00007 0.00062 0.00022
Br20 -0.00039 -0.00139 -0.00008
Br21 -0.00175 -0.00154 -0.00094
Br22 0.00018 0.00054 -0.00041
Br23 -0.00042 -0.00003 0.00003
Br24 0.00646 0.00131 -0.01411
Br25 -0.00056 -0.00047 0.00081
Br26 -0.00082 0.00013 -0.00101
Br27 -0.00018 0.00033 0.00011
Br28 0.00036 -0.00061 0.00047
Np1 -0.00344 0.00090 -0.00050
Np2 -0.00269 -0.00235 0.00124
Np3 0.00141 -0.00038 -0.00244
Np4 0.00248 -0.00027 -0.00195
Np5 -0.00287 -0.00336 -0.00550

Br15 moved by 0.01499 0.00056 -0.00004; energy -155672.468938
K1 0.00022 -0.00075 -0.00021
K2 0.00382 0.00429 -0.00145
K3 -0.00009 -0.00011 0.00077
Br1 -0.00034 0.00080 0.00002
Br2 0.00128 0.00003 0.00000
Br3 0.00002 0.00018 0.00018
Br4 0.00026 -0.00007 -0.00121
Br5 -0.00056 0.00134 0.00079
Br6 0.00140 -0.00013 -0.00368
Br7 0.00009 -0.00005 -0.00020
Br8 0.00330 -0.00098 -0.00125
Br9 0.00678 0.00071 -0.00203
Br10 0.00064 0.00031 -0.00106
Br11 -0.00017 0.00032 0.00035
Br12 0.00109 -0.00111 0.00026
Br13 0.00033 0.00040 -0.00048
Br14 -0.00062 0.00000 0.00005
Br15 -0.03084 0.00536 0.02065
Br16 0.00024 0.00017 0.00099
Br17 0.00262 -0.00598 0.00157
Br18 0.00032 0.00025 -0.00090
Br19 0.00144 -0.00224 0.00011
Br20 -0.00087 -0.00177 0.00006
Br21 -0.00056 0.00032 -0.00004
Br22 0.00034 0.00041 -0.00070
Br23 -0.00137 0.00132 0.00044
Br24 -0.00042 -0.00069 -0.00057
Br25 -0.00080 -0.00034 0.00030
Br26 0.00056 -0.00031 0.00043
Br27 -0.00130 0.00114 0.00197
Br28 0.00000 0.00000 0.00006
Np1 -0.00223 0.00010 -0.00010
Np2 -0.00113 -0.00010 0.00022
Np3 0.00205 -0.00061 -0.00048
Np4 0.01285 -0.00335 -0.01948
Np5 0.00165 0.00111 0.00463

Br15 moved by -0.01499 -0.00056 0.00004; energy -155672.468941
K1 0.00012 -0.00019 0.00033
K2 -0.00370 -0.00497 0.00101
K3 -0.00029 0.00017 0.00000
Br1 0.00000 0.00067 0.00015
Br2 0.00104 0.00022 0.00004
Br3 0.00022 0.00007 0.00058
Br4 0.00008 0.00008 -0.00072
Br5 -0.00024 0.00083 0.00079
Br6 -0.00126 0.00063 0.00419
Br7 0.00037 -0.00036 0.00008
Br8 -0.00208 0.00007 0.00127
Br9 -0.00886 -0.00024 0.00211
Br10 0.00052 0.00058 0.00010
Br11 -0.00006 0.00033 0.00066
Br12 0.00107 -0.00102 -0.00002
Br13 -0.00030 0.00020 0.00044
Br14 -0.00026 -0.00044 -0.00020
Br15 0.03076 -0.00544 -0.01952
Br16 0.00009 0.00012 0.00067
Br17 -0.00366 0.00614 -0.00223
Br18 0.00026 -0.00001 -0.00059
Br19 -0.00088 0.00282 -0.00059
Br20 0.00021 -0.00056 -0.00052
Br21 -0.00083 -0.00027 0.00014
Br22 -0.00006 0.00064 -0.00067
Br23 0.00072 -0.00121 -0.00061
Br24 0.00012 -0.00007 -0.00010
Br25 -0.00035 -0.00055 0.00059
Br26 0.00038 0.00087 0.00091
Br27 0.00209 -0.00103 -0.00203
Br28 0.00038 -0.00089 0.00014
Np1 -0.00245 0.00032 -0.00122
Np2 -0.00176 0.00025 -0.00137
Np3 0.00073 -0.00013 0.00006
Np4 -0.01078 0.00269 0.01833
Np5 -0.00135 -0.00033 -0.00218

Br15 moved by 0.00387 0.01449 0.00043; energy -155672.468989
K1 -0.00006 -0.00155 -0.00015
K2 0.00634 0.00692 -0.00066
K3 -0.00019 0.00008 0.00047
Br1 0.00018 0.00054 0.00009
Br2 0.00092 0.00026 -0.00003
Br3 0.00006 0.00022 0.00026
Br4 0.00021 -0.00010 -0.00116
Br5 -0.00029 0.00091 0.00000
Br6 0.00019 0.00041 0.00032
Br7 0.00024 -0.00023 -0.00002
Br8 0.00186 0.00006 0.00060
Br9 0.00191 -0.00070 -0.00259
Br10 0.00030 0.00076 0.00066
Br11 -0.00011 0.00031 0.00050
Br12 0.00101 -0.00093 -0.00087
Br13 -0.00016 0.00030 0.00036
Br14 -0.00038 -0.00022 0.00001
Br15 -0.00134 -0.02423 -0.00336
Br16 -0.00004 0.00073 0.00136
Br17 -0.00383 0.00896 -0.00434
Br18 0.00027 0.00003 -0.00052
Br19 -0.00048 -0.00002 0.00105
Br20 0.00092 0.00090 -0.00021
Br21 -0.00072 -0.00012 -0.00001
Br22 -0.00076 0.00079 -0.00056
Br23 -0.00074 0.00180 -0.00352
Br24 0.00005 -0.00010 -0.00047
Br25 0.00011 -0.00068 0.00077
Br26 0.00068 -0.00010 0.00064
Br27 0.00008 0.00148 0.00300
Br28 0.00032 -0.00091 0.00029
Np1 -0.00240 0.00018 0.00036
Np2 -0.00141 0.00017 -0.00075
Np3 -0.00028 -0.00169 0.00017
Np4 -0.00147 0.00695 0.00957
Np5 -0.00099 -0.00117 -0.00130

Br15 moved by -0.00387 -0.01449 -0.00043; energy -155672.468992
K1 0.00040 0.00061 0.00029
K2 -0.00641 -0.00766 0.00025
K3 -0.00020 -0.00002 0.00029
Br1 -0.00052 0.00094 0.00009
Br2 0.00140 -0.00002 0.00008
Br3 0.00018 0.00003 0.00050
Br4 0.00013 0.00012 -0.00076
Br5 -0.00051 0.00126 0.00158
Br6 -0.00007 0.00010 0.00026
Br7 0.00021 -0.00018 -0.00010
Br8 -0.00057 -0.00099 -0.00067
Br9 -0.00402 0.00104 0.00280
Br10 0.00086 0.00013 -0.00160
Br11 -0.00012 0.00034 0.00050
Br12 0.00115 -0.00120 0.00111
Br13 0.00018 0.00029 -0.00040
Br14 -0.00050 -0.00022 -0.00017
Br15 0.00122 0.02424 0.00376
Br16 0.00038 -0.00045 0.00027
Br17 0.00296 -0.00889 0.00382
Br18 0.00031 0.00021 -0.00097
Br19 0.00104 0.00062 -0.00153
Br20 -0.00160 -0.00329 -0.00026
Br21 -0.00066 0.00016 0.00010
Br22 0.00105 0.00025 -0.00082
Br23 0.00008 -0.00167 0.00329
Br24 -0.00034 -0.00067 -0.00020
Br25 -0.00126 -0.00021 0.00012
Br26 0.00027 0.00066 0.00070
Br27 0.00071 -0.00133 -0.00310
Br28 0.00005 0.00003 -0.00010
Np1 -0.00227 0.00025 -0.00171
Np2 -0.00149 -0.00002 -0.00040
Np3 0.00309 0.00099 -0.00058
Np4 0.00358 -0.00741 -0.01016
Np5 0.00128 0.00199 0.00371

Br15 moved by 0.00016 0.00441 0.01433; energy -155672.468717
K1 0.00023 0.00049 0.00170
K2 0.00141 0.00028 0.00116
K3 -0.00040 0.00047 -0.00077
Br1 -0.00027 0.00100 0.00026
Br2 0.00124 0.00015 0.00021
Br3 0.00061 -0.00039 0.00139
Br4 -0.00013 0.00040 0.00007
Br5 -0.00043 0.00118 0.00234
Br6 -0.00269 0.00130 0.01031
Br7 0.00050 -0.00019 0.00005
Br8 -0.00028 -0.00067 0.00275
Br9 -0.00527 -0.00272 -0.00101
Br10 0.00146 0.00069 0.00352
Br11 0.00008 0.00044 0.00097
Br12 0.00121 -0.00126 0.00169
Br13 -0.00019 -0.00007 0.00062
Br14 0.00010 -0.00093 -0.00032
Br15 0.02000 -0.01463 -0.05874
Br16 0.00079 -0.00137 -0.00089
Br17 -0.00387 0.00383 -0.00320
Br18 0.00044 -0.00001 -0.00082
Br19 -0.00268 0.00602 -0.00182
Br20 -0.00276 -0.00484 -0.00122
Br21 -0.00103 -0.00040 0.00024
Br22 0.00219 0.00022 -0.00113
Br23 0.00177 -0.00631 0.00386
Br24 0.00025 -0.00024 -0.00041
Br25 -0.00111 -0.00043 0.00062
Br26 0.00151 0.00067 0.00136
Br27 0.00404 0.00298 0.00388
Br28 -0.00073 0.00040 -0.00110
Np1 -0.00249 0.00045 -0.00441
Np2 -0.00302 -0.00028 -0.00240
Np3 0.00398 0.00175 0.00099
Np4 -0.01492 0.00878 0.03965
Np5 0.00047 0.00327 0.00061

Br15 moved by -0.00016 -0.00441 -0.01433; energy -155672.468694
K1 0.00011 -0.00143 -0.00160
K2 -0.00110 -0.00068 -0.00163
K3 0.00001 -0.00042 0.00155
Br1 -0.00007 0.00047 -0.00009
Br2 0.00108 0.00010 -0.00017
Br3 -0.00038 0.00065 -0.00065
Br4 0.00048 -0.00039 -0.00201
Br5 -0.00036 0.00098 -0.00079
Br6 0.00291 -0.00084 -0.00996
Br7 -0.00004 -0.00022 -0.00017
Br8 0.00156 -0.00023 -0.00284
Br9 0.00316 0.00318 0.00133
Br10 -0.00036 0.00025 -0.00433
Br11 -0.00031 0.00021 0.00004
Br12 0.00094 -0.00087 -0.00149
Br13 0.00021 0.00068 -0.00065
Br14 -0.00098 0.00050 0.00018
Br15 -0.02178 0.01472 0.06219
Br16 -0.00045 0.00164 0.00254
Br17 0.00291 -0.00359 0.00277
Br18 0.00014 0.00025 -0.00064
Br19 0.00327 -0.00556 0.00144
Br20 0.00210 0.00248 0.00075
Br21 -0.00035 0.00044 -0.00014
Br22 -0.00195 0.00082 -0.00025
Br23 -0.00245 0.00660 -0.00420
Br24 -0.00055 -0.00053 -0.00028
Br25 -0.00002 -0.00045 0.00028
Br26 -0.00058 -0.00010 -0.00003
Br27 -0.00331 -0.00295 -0.00408
Br28 0.00112 -0.00129 0.00130
Np1 -0.00219 -0.00002 0.00313
Np2 0.00013 0.00044 0.00126
Np3 -0.00117 -0.00245 -0.00137
Np4 0.01841 -0.00975 -0.04317
Np5 -0.00017 -0.00265 0.00174

Br16 moved by 0.01499 0.00056 -0.00004; energy -155672.468929
K1 0.00396 -0.00077 0.00018
K2 -0.00007 0.00027 -0.00025
K3 -0.00018 0.00006 0.00063
Br1 0.00009 0.00054 0.00005
Br2 0.00094 0.00021 -0.00004
Br3 0.00002 0.00024 0.00019
Br4 0.00020 -0.00008 -0.00126
Br5 0.00007 0.00025 -0.00286
Br6 0.00019 0.00010 0.00009
Br7 0.00028 -0.00010 -0.00001
Br8 0.00068 -0.00070 -0.00001
Br9 -0.00068 0.00096 0.00057
Br10 0.00053 0.00057 -0.00049
Br11 -0.00018 0.00021 0.00035
Br12 0.00050 -0.00024 -0.00039
Br13 0.00003 0.00036 0.00003
Br14 -0.00040 -0.00038 0.00044
Br15 -0.00009 -0.00041 0.00105
Br16 -0.03297 0.02290 0.03082
Br17 -0.00098 0.00082 -0.00070
Br18 0.00089 0.00103 -0.00211
Br19 0.00042 -0.00009 -0.00005
Br20 -0.00333 -0.00131 0.00107
Br21 -0.00057 0.00012 -0.00016
Br22 0.00846 0.00129 -0.00380
Br23 0.00065 -0.00171 -0.00116
Br24 -0.00024 -0.00032 -0.00060
Br25 -0.00042 -0.00056 0.00042
Br26 0.00055 0.00032 0.00068
Br27 0.00030 0.00004 0.00000
Br28 0.00210 -0.00405 -0.00001
Np1 -0.00196 -0.00049 0.00051
Np2 -0.00187 -0.00019 0.00001
Np3 0.02213 -0.02077 -0.02344
Np4 0.00077 0.00102 -0.00099
Np5 0.00021 0.00087 0.00122

Br16 moved by -0.01499 -0.00056 0.00004; energy -155672.468924
K1 -0.00380 -0.00019 -0.00020
K2 0.00038 -0.00067 -0.00025
K3 -0.00021 0.00000 0.00015
Br1 -0.00043 0.00094 0.00012
Br2 0.00138 0.00002 0.00008
Br3 0.00022 0.00001 0.00056
Br4 0.00015 0.00009 -0.00068
Br5 -0.00087 0.00191 0.00438
Br6 0.00002 0.00033 0.00041
Br7 0.00018 -0.00030 -0.00012
Br8 0.00058 -0.00024 -0.00006
Br9 -0.00146 -0.00064 -0.00031
Br10 0.00063 0.00033 -0.00046
Br11 -0.00005 0.00044 0.00065
Br12 0.00166 -0.00188 0.00058
Br13 -0.00001 0.00023 -0.00008
Br14 -0.00047 -0.00006 -0.00057
Br15 -0.00029 0.00010 -0.00030
Br16 0.03342 -0.02303 -0.02955
Br17 -0.00001 -0.00062 -0.00001
Br18 -0.00030 -0.00077 0.00060
Br19 0.00006 0.00065 -0.00033
Br20 0.00264 -0.00103 -0.00153
Br21 -0.00081 -0.00006 0.00026
Br22 -0.00817 -0.00017 0.00255
Br23 -0.00124 0.00184 0.00089
Br24 -0.00005 -0.00045 -0.00007
Br25 -0.00073 -0.00034 0.00047
Br26 0.00040 0.00026 0.00067
Br27 0.00047 0.00011 -0.00010
Br28 -0.00173 0.00318 0.00025
Np1 -0.00271 0.00091 -0.00180
Np2 -0.00104 0.00034 -0.00115
Np3 -0.01928 0.02041 0.02350
Np4 0.00137 -0.00158 0.00025
Np5 0.00010 -0.00007 0.00121

Br16 moved by 0.00387 0.01449 0.00043; energy -155672.468878
K1 0.00169 0.00045 -0.00024
K2 0.00037 -0.00087 -0.00014
K3 -0.00022 -0.00001 0.00006
Br1 -0.00047 0.00092 0.00015
Br2 0.00140 0.00002 0.00007
Br3 0.00026 -0.00003 0.00065
Br4 0.00013 0.00016 -0.00054
Br5 -0.00073 0.00211 0.00529
Br6 -0.00003 0.00041 0.00053
Br7 0.00071 -0.00081 0.00058
Br8 0.00098 -0.00011 -0.00041
Br9 0.00050 0.00323 0.00125
Br10 0.00071 0.00026 -0.00046
Br11 -0.00001 0.00044 0.00072
Br12 0.00169 -0.00221 0.00077
Br13 -0.00001 0.00028 -0.00001
Br14 -0.00036 -0.00029 -0.00026
Br15 -0.00012 0.00039 -0.00120
Br16 0.01657 -0.04369 -0.04024
Br17 0.00084 -0.00220 0.00024
Br18 0.00079 0.00052 -0.00140
Br19 0.00005 0.00086 -0.00047
Br20 0.00183 0.00442 0.00246
Br21 -0.00079 -0.00008 0.00021
Br22 -0.00098 -0.00330 -0.00294
Br23 -0.00130 0.00197 0.00078
Br24 -0.00010 -0.00048 -0.00015
Br25 -0.00080 0.00001 0.00065
Br26 0.00038 0.00049 0.00083
Br27 0.00080 -0.00018 -0.00026
Br28 -0.00283 0.00269 -0.00049
Np1 -0.00292 0.00105 -0.00225
Np2 -0.00187 0.00079 -0.00143
Np3 -0.01666 0.03540 0.03535
Np4 0.00030 -0.00211 0.00083
Np5 0.00019 -0.00048 0.00146

Br16 moved by -0.00387 -0.01449 -0.00043; energy -155672.468873
K1 -0.00136 -0.00143 0.00034
K2 -0.00008 0.00047 -0.00036
K3 -0.00017 0.00007 0.00072
Br1 0.00014 0.00056 0.00002
Br2 0.00093 0.00022 -0.00003
Br3 -0.00002 0.00029 0.00011
Br4 0.00022 -0.00014 -0.00139
Br5 -0.00007 0.00006 -0.00375
Br6 0.00019 0.00008 -0.00006
Br7 -0.00025 0.00040 -0.00069
Br8 0.00027 -0.00085 0.00035
Br9 -0.00271 -0.00296 -0.00107
Br10 0.00044 0.00064 -0.00049
Br11 -0.00022 0.00021 0.00029
Br12 0.00046 0.00008 -0.00059
Br13 0.00003 0.00032 -0.00003
Br14 -0.00052 -0.00014 0.00011
Br15 -0.00020 -0.00077 0.00197
Br16 -0.01546 0.04368 0.04089
Br17 -0.00184 0.00241 -0.00095
Br18 -0.00020 -0.00027 -0.00010
Br19 0.00048 -0.00030 0.00006
Br20 -0.00252 -0.00669 -0.00285
Br21 -0.00060 0.00014 -0.00011
Br22 0.00127 0.00433 0.00153
Br23 0.00067 -0.00183 -0.00101
Br24 -0.00019 -0.00029 -0.00052
Br25 -0.00035 -0.00090 0.00024
Br26 0.00056 0.00007 0.00051
Br27 -0.00002 0.00030 0.00019
Br28 0.00316 -0.00356 0.00070
Np1 -0.00176 -0.00062 0.00095
Np2 -0.00101 -0.00064 0.00029
Np3 0.01874 -0.03576 -0.03466
Np4 0.00184 0.00156 -0.00156
Np5 0.00012 0.00127 0.00095

Br16 moved by 0.00016 0.00441 0.01433; energy -155672.468453
K1 0.00101 0.00019 0.00051
K2 0.00042 -0.00098 0.00011
K3 -0.00025 -0.00015 -0.00035
Br1 -0.00125 0.00120 0.00016
Br2 0.00215 0.00001 0.00014
Br3 0.00056 -0.00040 0.00121
Br4 -0.00004 0.00057 0.00026
Br5 -0.00101 0.00281 0.00833
Br6 -0.00013 0.00050 0.00089
Br7 0.00125 -0.00143 0.00145
Br8 0.00087 -0.00002 -0.00015
Br9 0.00040 0.00303 0.00101
Br10 0.00083 0.00013 -0.00055
Br11 0.00021 0.00074 0.00109
Br12 0.00123 -0.00133 0.00721
Br13 -0.00010 0.00012 0.00009
Br14 -0.00025 -0.00017 -0.00109
Br15 -0.00006 0.00060 -0.00204
Br16 0.03865 -0.06223 -0.08278
Br17 0.00132 -0.00316 0.00048
Br18 -0.00031 -0.00142 0.00144
Br19 0.00000 0.00117 -0.00056
Br20 0.00461 0.00547 0.00124
Br21 -0.00102 -0.00034 0.00054
Br22 -0.00613 -0.00298 -0.00070
Br23 -0.00221 0.00391 0.00174
Br24 0.00006 -0.00056 0.00020
Br25 -0.00092 0.00008 0.00067
Br26 0.00024 0.00057 0.00081
Br27 0.00083 -0.00024 -0.00032
Br28 -0.00200 0.00162 -0.00509
Np1 -0.00281 0.00062 -0.00557
Np2 -0.00201 0.00180 -0.00300
Np3 -0.03443 0.05407 0.06990
Np4 0.00020 -0.00317 0.00150
Np5 0.00009 -0.00066 0.00122

Br16 moved by -0.00016 -0.00441 -0.01433; energy -155672.468449
K1 -0.00069 -0.00116 -0.00045
K2 -0.00012 0.00058 -0.00061
K3 -0.00013 0.00021 0.00112
Br1 0.00091 0.00028 0.00001
Br2 0.00018 0.00022 -0.00011
Br3 -0.00032 0.00066 -0.00046
Br4 0.00038 -0.00056 -0.00219
Br5 0.00021 -0.00064 -0.00670
Br6 0.00029 -0.00002 -0.00041
Br7 -0.00081 0.00103 -0.00159
Br8 0.00040 -0.00091 0.00006
Br9 -0.00256 -0.00268 -0.00079
Br10 0.00032 0.00076 -0.00040
Br11 -0.00044 -0.00009 -0.00009
Br12 0.00092 -0.00080 -0.00686
Br13 0.00012 0.00046 -0.00014
Br14 -0.00062 -0.00028 0.00097
Br15 -0.00027 -0.00095 0.00281
Br16 -0.03605 0.05944 0.08112
Br17 -0.00231 0.00334 -0.00117
Br18 0.00086 0.00167 -0.00291
Br19 0.00053 -0.00060 0.00014
Br20 -0.00525 -0.00777 -0.00169
Br21 -0.00036 0.00040 -0.00043
Br22 0.00636 0.00396 -0.00072
Br23 0.00163 -0.00385 -0.00204
Br24 -0.00036 -0.00020 -0.00088
Br25 -0.00023 -0.00097 0.00021
Br26 0.00070 -0.00001 0.00053
Br27 -0.00005 0.00036 0.00025
Br28 0.00238 -0.00255 0.00521
Np1 -0.00188 -0.00018 0.00427
Np2 -0.00086 -0.00165 0.00183
Np3 0.03495 -0.05157 -0.06687
Np4 0.00193 0.00263 -0.00225
Np5 0.00021 0.00144 0.00123

Br17 moved by 0.01499 0.00056 -0.00004; energy -155672.468966
K1 -0.00003 -0.00130 -0.00073
K2 0.00448 0.00211 -0.00145
K3 -0.00017 0.00002 0.00066
Br1 0.00068 0.00003 0.00007
Br2 0.00057 0.00034 -0.00004
Br3 -0.00003 0.00052 0.00001
Br4 0.00024 -0.00022 -0.00139
Br5 -0.00003 0.00174 -0.00157
Br6 0.00026 0.00016 -0.00029
Br7 0.00030 -0.00033 0.00007
Br8 0.00340 0.00454 0.00088
Br9 -0.00036 0.00036 0.00038
Br10 -0.00143 -0.00072 -0.00191
Br11 -0.00015 0.00026 0.00043
Br12 0.00085 -0.00041 -0.00152
Br13 -0.00100 -0.00030 0.00028
Br14 -0.00021 -0.00019 -0.00007
Br15 0.00290 -0.00408 -0.00185
Br16 -0.00033 0.00153 0.00217
Br17 -0.02645 -0.00988 -0.01579
Br18 0.00029 -0.00010 -0.00027
Br19 0.00098 -0.00159 -0.00124
Br20 0.00593 -0.00128 0.00020
Br21 -0.00066 -0.00019 -0.00008
Br22 -0.00075 0.00130 -0.00060
Br23 -0.00036 0.00074 -0.00117
Br24 0.00088 0.00195 0.00126
Br25 0.00589 -0.00229 0.00330
Br26 0.00036 0.00024 0.00062
Br27 -0.00002 -0.00007 -0.00019
Br28 0.00130 0.00016 0.00152
Np1 -0.00203 -0.00029 0.00163
Np2 -0.00144 0.00055 -0.00082
Np3 -0.00262 -0.00503 0.00024
Np4 -0.00177 0.00208 0.00390
Np5 0.01054 0.00965 0.01337

Br17 moved by -0.01499 -0.00056 0.00004; energy -155672.468983
K1 0.00037 0.00036 0.00087
K2 -0.00401 -0.00252 0.00080
K3 -0.00021 0.00003 0.00013
Br1 -0.00102 0.00146 0.00010
Br2 0.00176 -0.00011 0.00008
Br3 0.00027 -0.00027 0.00074
Br4 0.00011 0.00024 -0.00053
Br5 -0.00078 0.00047 0.00315
Br6 -0.00006 0.00029 0.00078
Br7 0.00016 -0.00007 -0.00020
Br8 -0.00212 -0.00542 -0.00093
Br9 -0.00177 -0.00001 -0.00012
Br10 0.00260 0.00162 0.00096
Br11 -0.00009 0.00038 0.00057
Br12 0.00130 -0.00172 0.00177
Br13 0.00102 0.00088 -0.00036
Br14 -0.00067 -0.00024 -0.00006
Br15 -0.00320 0.00372 0.00261
Br16 0.00067 -0.00126 -0.00053
Br17 0.02503 0.00997 0.01479
Br18 0.00030 0.00035 -0.00122
Br19 -0.00049 0.00216 0.00086
Br20 -0.00655 -0.00123 -0.00068
Br21 -0.00072 0.00025 0.00018
Br22 0.00105 -0.00026 -0.00077
Br23 -0.00025 -0.00058 0.00092
Br24 -0.00120 -0.00275 -0.00198
Br25 -0.00698 0.00137 -0.00229
Br26 0.00059 0.00033 0.00072
Br27 0.00079 0.00021 0.00010
Br28 -0.00093 -0.00108 -0.00132
Np1 -0.00264 0.00070 -0.00296
Np2 -0.00145 -0.00040 -0.00029
Np3 0.00545 0.00435 -0.00072
Np4 0.00390 -0.00266 -0.00460
Np5 -0.01022 -0.00856 -0.01057

Br17 moved by 0.00387 0.01449 0.00043; energy -155672.468832
K1 0.00029 0.00082 0.00104
K2 -0.00008 -0.00243 0.00036
K3 -0.00027 0.00005 -0.00058
Br1 -0.00050 0.00061 0.00011
Br2 0.00132 -0.00009 0.00027
Br3 0.00042 0.00002 0.00092
Br4 -0.00001 0.00024 -0.00029
Br5 -0.00016 0.00307 0.00077
Br6 -0.00057 0.00067 0.00254
Br7 0.00046 -0.00038 0.00010
Br8 0.00527 0.00538 -0.00037
Br9 -0.00167 -0.00005 0.00101
Br10 -0.00177 0.00343 0.00102
Br11 -0.00009 0.00029 0.00071
Br12 0.00105 -0.00121 0.00170
Br13 -0.00076 -0.00124 0.00017
Br14 0.00015 -0.00056 -0.00064
Br15 -0.00557 0.00927 0.00017
Br16 0.00080 -0.00188 -0.00132
Br17 -0.01591 -0.04174 -0.02486
Br18 0.00047 -0.00006 -0.00079
Br19 -0.00115 0.00181 0.00116
Br20 -0.00752 -0.00174 -0.00176
Br21 -0.00081 -0.00009 0.00000
Br22 0.00107 -0.00049 -0.00103
Br23 -0.00024 -0.00132 0.00181
Br24 0.00185 0.00261 0.00312
Br25 0.00112 -0.00272 -0.00012
Br26 0.00098 0.00075 0.00113
Br27 0.00161 0.00024 0.00023
Br28 -0.00015 0.00227 -0.00024
Np1 -0.00188 0.00010 -0.00305
Np2 -0.00270 0.00028 -0.00171
Np3 0.00832 0.00477 0.00161
Np4 0.00453 -0.00269 -0.01079
Np5 0.01210 0.02200 0.02757

Br17 moved by -0.00387 -0.01449 -0.00043; energy -155672.468838
K1 0.00004 -0.00178 -0.00092
K2 0.00042 0.00201 -0.00091
K3 -0.00011 0.00001 0.00136
Br1 0.00015 0.00087 0.00006
Br2 0.00101 0.00033 -0.00023
Br3 -0.00019 0.00023 -0.00018
Br4 0.00036 -0.00023 -0.00165
Br5 -0.00066 -0.00101 0.00089
Br6 0.00073 -0.00018 -0.00208
Br7 -0.00001 -0.00002 -0.00023
Br8 -0.00389 -0.00618 0.00033
Br9 -0.00047 0.00044 -0.00077
Br10 0.00291 -0.00250 -0.00194
Br11 -0.00014 0.00036 0.00028
Br12 0.00111 -0.00092 -0.00148
Br13 0.00077 0.00184 -0.00024
Br14 -0.00102 0.00012 0.00050
Br15 0.00512 -0.00940 0.00032
Br16 -0.00047 0.00219 0.00300
Br17 0.01448 0.04104 0.02309
Br18 0.00011 0.00030 -0.00070
Br19 0.00172 -0.00124 -0.00156
Br20 0.00697 -0.00057 0.00131
Br21 -0.00057 0.00015 0.00010
Br22 -0.00077 0.00155 -0.00035
Br23 -0.00042 0.00146 -0.00204
Br24 -0.00215 -0.00340 -0.00381
Br25 -0.00227 0.00180 0.00095
Br26 -0.00004 -0.00020 0.00021
Br27 -0.00085 -0.00013 -0.00031
Br28 0.00048 -0.00323 0.00039
Np1 -0.00280 0.00033 0.00175
Np2 -0.00019 -0.00013 0.00059
Np3 -0.00565 -0.00558 -0.00205
Np4 -0.00246 0.00219 0.01014
Np5 -0.01125 -0.02055 -0.02381

Br17 moved by 0.00016 0.00441 0.01433; energy -155672.468703
K1 0.00011 -0.00044 -0.00023
K2 -0.00100 0.00021 0.00060
K3 -0.00025 0.00004 -0.00021
Br1 0.00048 -0.00004 0.00009
Br2 0.00058 0.00035 0.00008
Br3 0.00020 0.00042 0.00044
Br4 0.00009 -0.00008 -0.00092
Br5 -0.00064 0.00072 -0.00002
Br6 -0.00024 0.00055 0.00111
Br7 0.00044 -0.00052 0.00026
Br8 0.00382 0.00266 -0.00271
Br9 -0.00099 0.00049 0.00032
Br10 -0.00383 0.00457 0.00103
Br11 -0.00008 0.00032 0.00072
Br12 0.00076 -0.00077 -0.00073
Br13 -0.00136 -0.00069 0.00380
Br14 -0.00021 -0.00031 -0.00100
Br15 -0.00006 -0.00147 -0.00128
Br16 0.00004 0.00008 0.00070
Br17 -0.01792 -0.03109 -0.05533
Br18 0.00022 -0.00017 -0.00016
Br19 -0.00106 0.00050 0.00754
Br20 -0.00103 -0.00182 -0.00052
Br21 -0.00085 -0.00062 0.00001
Br22 -0.00103 0.00033 -0.00067
Br23 -0.00061 0.00034 0.00052
Br24 0.00320 0.00489 0.00516
Br25 0.00428 -0.00360 0.00129
Br26 0.00063 0.00058 0.00108
Br27 0.00080 -0.00005 -0.00005
Br28 0.00067 0.00155 0.00080
Np1 -0.00194 -0.00011 0.00010
Np2 -0.00154 0.00057 -0.00225
Np3 0.00391 -0.00031 0.00182
Np4 0.00012 -0.00031 0.00083
Np5 0.01428 0.02321 0.03777

Br17 moved by -0.00016 -0.00441 -0.01433; energy -155672.468721
K1 0.00023 -0.00052 0.00035
K2 0.00135 -0.00061 -0.00112
K3 -0.00014 0.00001 0.00099
Br1 -0.00082 0.00150 0.00009
Br2 0.00174 -0.00011 -0.00004
Br3 0.00003 -0.00017 0.00031
Br4 0.00026 0.00009 -0.00102
Br5 -0.00016 0.00145 0.00160
Br6 0.00039 -0.00005 -0.00068
Br7 0.00001 0.00012 -0.00039
Br8 -0.00249 -0.00357 0.00257
Br9 -0.00115 -0.00007 -0.00009
Br10 0.00482 -0.00356 -0.00195
Br11 -0.00016 0.00032 0.00027
Br12 0.00139 -0.00136 0.00097
Br13 0.00134 0.00126 -0.00374
Br14 -0.00067 -0.00012 0.00085
Br15 -0.00027 0.00119 0.00167
Br16 0.00028 0.00020 0.00096
Br17 0.01575 0.02970 0.05328
Br18 0.00035 0.00042 -0.00132
Br19 0.00173 -0.00001 -0.00832
Br20 0.00034 -0.00063 0.00001
Br21 -0.00052 0.00068 0.00009
Br22 0.00129 0.00068 -0.00070
Br23 -0.00007 -0.00018 -0.00076
Br24 -0.00346 -0.00559 -0.00576
Br25 -0.00528 0.00262 -0.00039
Br26 0.00030 -0.00003 0.00026
Br27 -0.00004 0.00014 -0.00003
Br28 -0.00031 -0.00249 -0.00064
Np1 -0.00273 0.00054 -0.00141
Np2 -0.00133 -0.00041 0.00112
Np3 -0.00100 -0.00034 -0.00226
Np4 0.00188 -0.00014 -0.00136
Np5 -0.01289 -0.02096 -0.03340

Br18 moved by 0.01499 0.00056 -0.00004; energy -155672.468730
K1 0.00374 -0.00386 0.00158
K2 0.00023 -0.00017 -0.00022
K3 -0.00025 0.00055 0.00029
Br1 -0.00067 0.00127 0.00011
Br2 0.00151 -0.00004 -0.00011
Br3 0.00005 0.00026 0.00014
Br4 0.00031 -0.00034 -0.00146
Br5 -0.00037 0.00102 0.00049
Br6 0.00023 0.00027 0.00038
Br7 0.00755 -0.00320 -0.00013
Br8 0.00086 -0.00002 0.00011
Br9 -0.00143 0.00013 0.00025
Br10 0.00056 0.00057 -0.00067
Br11 -0.00338 -0.00274 -0.00079
Br12 0.00113 -0.00114 -0.00012
Br13 0.00027 0.00103 -0.00048
Br14 -0.00341 0.00395 -0.00437
Br15 -0.00010 -0.00025 0.00056
Br16 0.00079 0.00053 0.00001
Br17 -0.00053 0.00030 -0.00050
Br18 -0.05898 -0.00205 0.05528
Br19 0.00108 -0.00139 -0.00029
Br20 -0.00027 -0.00120 -0.00030
Br21 0.00308 0.00228 -0.00437
Br22 0.00019 0.00054 -0.00070
Br23 -0.00026 0.00001 0.00008
Br24 0.00043 -0.00088 0.00171
Br25 -0.00065 -0.00027 0.00025
Br26 0.00453 0.00333 0.00012
Br27 0.00127 -0.00038 0.00001
Br28 0.00033 -0.00025 0.00045
Np1 -0.00250 0.00064 0.00034
Np2 0.04412 0.00291 -0.04934
Np3 0.00105 -0.00021 0.00047
Np4 0.00050 0.00032 -0.00102
Np5 -0.00099 -0.00147 0.00224

Br18 moved by -0.01499 -0.00056 0.00004; energy -155672.468727
K1 -0.00334 0.00278 -0.00135
K2 0.00007 -0.00024 -0.00028
K3 -0.00013 -0.00050 0.00048
Br1 0.00035 0.00019 0.00007
Br2 0.00081 0.00029 0.00015
Br3 0.00019 0.00000 0.00061
Br4 0.00003 0.00036 -0.00047
Br5 -0.00043 0.00116 0.00107
Br6 -0.00008 0.00022 0.00011
Br7 -0.00710 0.00271 -0.00006
Br8 0.00039 -0.00093 -0.00020
Br9 -0.00073 0.00026 -0.00002
Br10 0.00059 0.00031 -0.00028
Br11 0.00312 0.00337 0.00182
Br12 0.00102 -0.00097 0.00033
Br13 -0.00025 -0.00044 0.00044
Br14 0.00256 -0.00450 0.00443
Br15 -0.00021 -0.00013 0.00022
Br16 -0.00044 -0.00026 0.00162
Br17 -0.00048 -0.00009 -0.00023
Br18 0.05829 0.00230 -0.05446
Br19 -0.00053 0.00196 -0.00013
Br20 -0.00040 -0.00111 -0.00015
Br21 -0.00446 -0.00223 0.00449
Br22 0.00010 0.00051 -0.00069
Br23 -0.00040 0.00016 -0.00029
Br24 -0.00074 0.00011 -0.00248
Br25 -0.00049 -0.00063 0.00064
Br26 -0.00355 -0.00274 0.00119
Br27 -0.00049 0.00051 -0.00008
Br28 0.00004 -0.00063 -0.00027
Np1 -0.00217 -0.00022 -0.00165
Np2 -0.04583 -0.00247 0.04576
Np3 0.00172 -0.00055 -0.00083
Np4 0.00165 -0.00089 0.00028
Np5 0.00133 0.00232 0.00022

Br18 moved by 0.00387 0.01449 0.00043; energy -155672.469049
K1 -0.00124 0.00112 -0.00084
K2 0.00014 0.00001 -0.00010
K3 -0.00018 -0.00022 0.00000
Br1 0.00021 0.00036 0.00010
Br2 0.00084 0.00020 0.00007
Br3 0.00009 0.00018 0.00038
Br4 0.00011 0.00007 -0.00087
Br5 -0.00043 0.00106 0.00040
Br6 -0.00009 0.00034 0.00076
Br7 0.00055 -0.00143 0.00255
Br8 0.00046 -0.00089 -0.00025
Br9 -0.00144 0.00034 0.00001
Br10 0.00057 0.00041 -0.00053
Br11 -0.00210 -0.00111 0.00185
Br12 0.00099 -0.00095 -0.00032
Br13 -0.00003 0.00026 -0.00006
Br14 -0.00057 0.00064 -0.00245
Br15 -0.00003 -0.00030 0.00033
Br16 0.00113 0.00045 -0.00091
Br17 -0.00070 0.00002 -0.00064
Br18 -0.01472 -0.01344 0.01933
Br19 -0.00068 0.00233 0.00108
Br20 -0.00045 -0.00127 -0.00037
Br21 -0.00018 0.00059 -0.00045
Br22 0.00021 0.00051 -0.00102
Br23 -0.00069 0.00198 -0.00037
Br24 -0.00045 -0.00010 0.00012
Br25 -0.00045 -0.00061 0.00039
Br26 0.00287 0.00196 -0.00076
Br27 0.00076 -0.00043 -0.00008
Br28 0.00025 -0.00043 -0.00002
Np1 -0.00218 -0.00001 -0.00046
Np2 0.01416 0.00796 -0.01921
Np3 0.00133 0.00011 0.00142
Np4 0.00131 -0.00114 -0.00048
Np5 0.00060 0.00144 0.00141

Br18 moved by -0.00387 -0.01449 -0.00043; energy -155672.469042
K1 0.00163 -0.00211 0.00103
K2 0.00016 -0.00042 -0.00040
K3 -0.00020 0.00027 0.00078
Br1 -0.00055 0.00111 0.00008
Br2 0.00148 0.00004 -0.00003
Br3 0.00014 0.00007 0.00037
Br4 0.00023 -0.00005 -0.00106
Br5 -0.00037 0.00111 0.00117
Br6 0.00024 0.00014 -0.00028
Br7 -0.00016 0.00105 -0.00270
Br8 0.00080 -0.00006 0.00017
Br9 -0.00071 0.00005 0.00022
Br10 0.00059 0.00048 -0.00042
Br11 0.00188 0.00178 -0.00086
Br12 0.00116 -0.00116 0.00055
Br13 0.00005 0.00033 0.00003
Br14 -0.00028 -0.00111 0.00232
Br15 -0.00027 -0.00007 0.00045
Br16 -0.00081 -0.00017 0.00261
Br17 -0.00030 0.00017 -0.00008
Br18 0.01548 0.01394 -0.02106
Br19 0.00119 -0.00168 -0.00146
Br20 -0.00022 -0.00104 -0.00008
Br21 -0.00124 -0.00055 0.00060
Br22 0.00007 0.00055 -0.00036
Br23 0.00002 -0.00190 0.00017
Br24 0.00014 -0.00067 -0.00082
Br25 -0.00070 -0.00029 0.00051
Br26 -0.00188 -0.00139 0.00207
Br27 0.00001 0.00054 0.00002
Br28 0.00012 -0.00045 0.00022
Np1 -0.00250 0.00043 -0.00086
Np2 -0.01721 -0.00802 0.01819
Np3 0.00144 -0.00088 -0.00185
Np4 0.00082 0.00060 -0.00024
Np5 -0.00027 -0.00062 0.00102

Br18 moved by 0.00016 0.00441 0.01433; energy -155672.468628
K1 0.00017 -0.00035 0.00105
K2 0.00023 -0.00065 -0.00065
K3 -0.00020 -0.00076 0.00072
Br1 -0.00025 0.00067 0.00014
Br2 0.00134 0.00023 0.00008
Br3 0.00019 0.00010 0.00051
Br4 0.00002 0.00036 -0.00046
Br5 -0.00036 0.00116 0.00178
Br6 0.00043 -0.00016 -0.00072
Br7 -0.00307 0.00344 -0.00326
Br8 0.00057 -0.00045 0.00014
Br9 -0.00068 0.00012 0.00007
Br10 0.00054 0.00039 -0.00021
Br11 0.00056 0.00306 0.00408
Br12 0.00118 -0.00117 0.00110
Br13 -0.00007 -0.00044 0.00010
Br14 0.00214 -0.00552 0.00760
Br15 -0.00026 0.00004 0.00018
Br16 -0.00084 -0.00017 0.00262
Br17 -0.00010 -0.00013 0.00019
Br18 0.04984 0.00417 -0.07636
Br19 -0.00147 0.00362 0.00031
Br20 -0.00002 -0.00077 -0.00013
Br21 -0.00484 -0.00252 0.00584
Br22 -0.00015 0.00045 -0.00023
Br23 -0.00036 -0.00002 -0.00051
Br24 -0.00056 -0.00084 -0.00287
Br25 -0.00055 -0.00047 0.00081
Br26 -0.00050 -0.00251 -0.00182
Br27 -0.00028 0.00018 0.00003
Br28 0.00163 -0.00075 0.00191
Np1 -0.00233 -0.00011 -0.00218
Np2 -0.04470 0.00012 0.06313
Np3 0.00095 -0.00008 -0.00378
Np4 0.00119 -0.00114 0.00112
Np5 0.00060 0.00092 -0.00034

Br18 moved by -0.00016 -0.00441 -0.01433; energy -155672.468637
K1 0.00020 -0.00063 -0.00089
K2 0.00008 0.00023 0.00016
K3 -0.00018 0.00081 0.00005
Br1 -0.00007 0.00079 0.00004
Br2 0.00098 0.00002 -0.00004
Br3 0.00005 0.00016 0.00024
Br4 0.00032 -0.00034 -0.00146
Br5 -0.00044 0.00101 -0.00021
Br6 -0.00027 0.00064 0.00121
Br7 0.00354 -0.00389 0.00321
Br8 0.00069 -0.00050 -0.00023
Br9 -0.00147 0.00026 0.00015
Br10 0.00061 0.00050 -0.00075
Br11 -0.00077 -0.00244 -0.00314
Br12 0.00097 -0.00094 -0.00088
Br13 0.00009 0.00104 -0.00014
Br14 -0.00298 0.00511 -0.00772
Br15 -0.00005 -0.00041 0.00057
Br16 0.00118 0.00043 -0.00097
Br17 -0.00089 0.00031 -0.00091
Br18 -0.05185 -0.00455 0.07744
Br19 0.00198 -0.00298 -0.00071
Br20 -0.00065 -0.00153 -0.00032
Br21 0.00347 0.00257 -0.00577
Br22 0.00043 0.00061 -0.00115
Br23 -0.00030 0.00019 0.00029
Br24 0.00025 0.00008 0.00212
Br25 -0.00060 -0.00043 0.00008
Br26 0.00142 0.00307 0.00320
Br27 0.00106 -0.00004 -0.00009
Br28 -0.00122 -0.00014 -0.00169
Np1 -0.00234 0.00053 0.00086
Np2 0.04431 0.00066 -0.06688
Np3 0.00181 -0.00066 0.00337
Np4 0.00095 0.00056 -0.00184
Np5 -0.00027 -0.00009 0.00279

Br19 moved by 0.01499 0.00056 -0.00004; energy -155672.468923
K1 0.00032 -0.00021 0.00024
K2 0.00478 0.00134 0.00490
K3 -0.00025 0.00014 0.00008
Br1 -0.00016 0.00071 0.00012
Br2 0.00113 0.00013 0.00007
Br3 0.00021 0.00004 0.00057
Br4 0.00011 0.00007 -0.00076
Br5 -0.00039 0.00103 0.00109
Br6 -0.00113 0.00117 0.00206
Br7 0.00031 -0.00023 -0.00007
Br8 0.00054 -0.00035 0.00007
Br9 -0.00389 0.00288 -0.00143
Br10 0.00049 0.00047 -0.00051
Br11 -0.00010 0.00027 0.00053
Br12 0.00108 -0.00114 0.00038
Br13 -0.00006 0.00025 0.00010
Br14 -0.00028 -0.00047 0.00020
Br15 0.00094 -0.00115 -0.00222
Br16 0.00033 -0.00010 0.00069
Br17 0.00023 -0.00150 -0.00135
Br18 0.00104 -0.00093 -0.00212
Br19 -0.03441 0.02803 -0.01482
Br20 -0.00069 -0.00131 0.00065
Br21 -0.00068 -0.00003 -0.00005
Br22 -0.00018 0.00042 -0.00064
Br23 0.00165 -0.00312 0.00055
Br24 -0.00017 -0.00035 -0.00044
Br25 -0.00078 -0.00032 0.00071
Br26 0.00295 0.00180 0.00299
Br27 0.00943 0.00088 0.00087
Br28 0.00221 0.00088 -0.00044
Np1 -0.00236 0.00031 -0.00128
Np2 -0.00256 -0.00008 -0.00005
Np3 0.00147 0.00086 -0.00111
Np4 0.01833 -0.03067 0.00958
Np5 0.00057 0.00028 0.00086

Br19 moved by -0.01499 -0.00056 0.00004; energy -155672.468915
K1 0.00002 -0.00074 -0.00012
K2 -0.00426 -0.00166 -0.00512
K3 -0.00013 -0.00008 0.00069
Br1 -0.00019 0.00077 0.00005
Br2 0.00120 0.00011 -0.00003
Br3 0.00003 0.00021 0.00018
Br4 0.00024 -0.00005 -0.00117
Br5 -0.00041 0.00114 0.00049
Br6 0.00127 -0.00070 -0.00155
Br7 0.00015 -0.00017 -0.00005
Br8 0.00072 -0.00059 -0.00014
Br9 0.00173 -0.00248 0.00167
Br10 0.00066 0.00042 -0.00044
Br11 -0.00013 0.00038 0.00047
Br12 0.00107 -0.00098 -0.00014
Br13 0.00008 0.00034 -0.00015
Br14 -0.00060 0.00003 -0.00035
Br15 -0.00123 0.00080 0.00299
Br16 0.00001 0.00039 0.00097
Br17 -0.00121 0.00168 0.00062
Br18 -0.00047 0.00117 0.00062
Br19 0.03466 -0.02800 0.01437
Br20 0.00001 -0.00100 -0.00111
Br21 -0.00070 0.00009 0.00016
Br22 0.00047 0.00064 -0.00073
Br23 -0.00230 0.00321 -0.00074
Br24 -0.00012 -0.00041 -0.00023
Br25 -0.00037 -0.00058 0.00018
Br26 -0.00204 -0.00127 -0.00171
Br27 -0.00861 -0.00063 -0.00109
Br28 -0.00189 -0.00184 0.00067
Np1 -0.00232 0.00012 -0.00004
Np2 -0.00033 0.00023 -0.00109
Np3 0.00130 -0.00162 0.00070
Np4 -0.01606 0.03058 -0.01044
Np5 -0.00025 0.00052 0.00159

Br19 moved by 0.00387 0.01449 0.00043; energy -155672.468516
K1 0.00019 -0.00159 -0.00038
K2 0.00499 0.00266 0.00491
K3 0.00000 -0.00034 0.00120
Br1 -0.00029 0.00087 0.00001
Br2 0.00132 0.00008 -0.00010
Br3 -0.00003 0.00023 0.00002
Br4 0.00033 -0.00011 -0.00140
Br5 -0.00045 0.00122 0.00041
Br6 0.00102 -0.00012 -0.00517
Br7 -0.00033 0.00041 -0.00048
Br8 0.00052 -0.00066 0.00028
Br9 0.00300 0.00655 0.00061
Br10 0.00074 0.00034 -0.00032
Br11 0.00007 0.00076 0.00070
Br12 0.00106 -0.00093 -0.00023
Br13 -0.00007 0.00036 0.00026
Br14 -0.00033 0.00008 -0.00045
Br15 -0.00228 -0.00024 0.00540
Br16 -0.00017 0.00073 0.00147
Br17 -0.00220 0.00172 -0.00074
Br18 -0.00119 0.00222 0.00149
Br19 0.02261 -0.09769 0.01945
Br20 0.00010 -0.00089 -0.00185
Br21 -0.00068 -0.00008 -0.00038
Br22 0.00079 0.00095 -0.00083
Br23 -0.00346 0.00688 -0.00145
Br24 -0.00012 -0.00053 -0.00047
Br25 -0.00061 -0.00053 0.00034
Br26 0.00246 0.00123 0.00265
Br27 -0.00066 -0.00108 -0.00048
Br28 0.00165 0.00332 -0.00264
Np1 -0.00234 0.00004 0.00046
Np2 -0.00050 -0.00079 -0.00123
Np3 0.00246 -0.00261 0.00115
Np4 -0.02774 0.07633 -0.02334
Np5 0.00016 0.00121 0.00115

Br19 moved by -0.00387 -0.01449 -0.00043; energy -155672.468518
K1 0.00015 0.00064 0.00051
K2 -0.00458 -0.00310 -0.00528
K3 -0.00039 0.00041 -0.00043
Br1 -0.00004 0.00060 0.00017
Br2 0.00099 0.00016 0.00014
Br3 0.00027 0.00002 0.00073
Br4 0.00001 0.00012 -0.00053
Br5 -0.00034 0.00095 0.00116
Br6 -0.00086 0.00058 0.00564
Br7 0.00079 -0.00082 0.00037
Br8 0.00073 -0.00029 -0.00037
Br9 -0.00511 -0.00599 -0.00039
Br10 0.00042 0.00055 -0.00063
Br11 -0.00030 -0.00012 0.00030
Br12 0.00110 -0.00119 0.00046
Br13 0.00010 0.00024 -0.00032
Br14 -0.00052 -0.00053 0.00033
Br15 0.00197 -0.00014 -0.00465
Br16 0.00050 -0.00044 0.00018
Br17 0.00123 -0.00158 -0.00001
Br18 0.00180 -0.00204 -0.00301
Br19 -0.02017 0.09516 -0.01867
Br20 -0.00077 -0.00143 0.00142
Br21 -0.00071 0.00014 0.00050
Br22 -0.00050 0.00011 -0.00054
Br23 0.00279 -0.00672 0.00125
Br24 -0.00019 -0.00024 -0.00023
Br25 -0.00054 -0.00037 0.00054
Br26 -0.00154 -0.00069 -0.00137
Br27 0.00148 0.00117 0.00042
Br28 -0.00137 -0.00426 0.00290
Np1 -0.00233 0.00039 -0.00178
Np2 -0.00240 0.00096 0.00005
Np3 0.00030 0.00183 -0.00154
Np4 0.02785 -0.07370 0.02137
Np5 0.00016 -0.00040 0.00133

Br19 moved by 0.00016 0.00441 0.01433; energy -155672.468977
K1 0.00021 -0.00049 0.00029
K2 0.00635 0.00215 0.00546
K3 -0.00031 0.00019 0.00023
Br1 -0.00019 0.00079 0.00012
Br2 0.00118 0.00016 0.00005
Br3 0.00025 0.00001 0.00060
Br4 0.00007 0.00008 -0.00071
Br5 -0.00034 0.00103 0.00110
Br6 0.00124 -0.00346 0.00274
Br7 0.00006 -0.00001 -0.00022
Br8 0.00065 -0.00028 0.00012
Br9 -0.00171 0.00231 -0.00145
Br10 0.00040 0.00057 -0.00041
Br11 0.00001 0.00048 0.00073
Br12 0.00109 -0.00108 0.00042
Br13 -0.00022 0.00021 0.00043
Br14 -0.00016 -0.00051 -0.00052
Br15 -0.00056 0.00108 0.00012
Br16 0.00021 0.00005 0.00075
Br17 -0.00215 0.00212 0.00719
Br18 -0.00031 0.00208 0.00015
Br19 -0.00574 -0.00747 -0.02450
Br20 -0.00060 -0.00192 0.00069
Br21 -0.00077 -0.00020 -0.00014
Br22 0.00021 0.00048 -0.00067
Br23 -0.00016 -0.00040 0.00018
Br24 0.00004 -0.00023 -0.00014
Br25 -0.00063 -0.00048 0.00068
Br26 0.00394 0.00217 0.00370
Br27 -0.00007 -0.00063 0.00046
Br28 -0.00012 -0.00107 0.00020
Np1 -0.00242 0.00033 -0.00152
Np2 -0.00192 -0.00042 -0.00086
Np3 0.00151 -0.00004 -0.00035
Np4 0.00131 0.00312 0.00543
Np5 -0.00035 -0.00072 -0.00036

Br19 moved by -0.00016 -0.00441 -0.01433; energy -155672.468981
K1 0.00013 -0.00044 -0.00016
K2 -0.00576 -0.00250 -0.00575
K3 -0.00007 -0.00013 0.00053
Br1 -0.00015 0.00069 0.00006
Br2 0.00115 0.00008 -0.00001
Br3 -0.00002 0.00024 0.00015
Br4 0.00028 -0.00006 -0.00122
Br5 -0.00046 0.00114 0.00047
Br6 -0.00110 0.00402 -0.00231
Br7 0.00040 -0.00040 0.00011
Br8 0.00061 -0.00066 -0.00020
Br9 -0.00045 -0.00193 0.00165
Br10 0.00075 0.00032 -0.00054
Br11 -0.00024 0.00017 0.00027
Br12 0.00107 -0.00104 -0.00019
Br13 0.00024 0.00039 -0.00048
Br14 -0.00072 0.00008 0.00038
Br15 0.00023 -0.00143 0.00063
Br16 0.00013 0.00023 0.00090
Br17 0.00107 -0.00188 -0.00761
Br18 0.00092 -0.00191 -0.00166
Br19 0.00591 0.00855 0.02361
Br20 -0.00005 -0.00039 -0.00111
Br21 -0.00061 0.00025 0.00025
Br22 0.00007 0.00057 -0.00071
Br23 -0.00045 0.00047 -0.00038
Br24 -0.00034 -0.00054 -0.00052
Br25 -0.00052 -0.00042 0.00021
Br26 -0.00311 -0.00166 -0.00246
Br27 0.00088 0.00076 -0.00051
Br28 0.00050 0.00018 0.00000
Np1 -0.00226 0.00010 0.00020
Np2 -0.00097 0.00057 -0.00029
Np3 0.00125 -0.00070 -0.00007
Np4 0.00104 -0.00419 -0.00602
Np5 0.00066 0.00150 0.00281

Br20 moved by 0.01499 0.00056 -0.00004; energy -155672.468556
K1 -0.00009 -0.00097 -0.00119
K2 -0.00058 -0.00002 0.00025
K3 -0.00015 0.00006 0.00063
Br1 0.00095 0.00075 0.00004
Br2 -0.00001 0.00002 0.00038
Br3 -0.00021 0.00054 -0.00031
Br4 0.00025 -0.00034 -0.00176
Br5 0.00372 0.00136 -0.00707
Br6 0.00026 0.00020 -0.00051
Br7 0.00037 -0.00045 0.00019
Br8 0.00092 0.00051 -0.00021
Br9 -0.00071 0.00061 0.00002
Br10 -0.00011 0.00126 -0.00028
Br11 -0.00005 0.00034 0.00059
Br12 0.00001 0.00058 -0.00502
Br13 -0.00004 0.00032 0.00039
Br14 -0.00043 -0.00011 -0.00004
Br15 -0.00083 0.00150 -0.00285
Br16 -0.00290 0.00330 0.00528
Br17 0.00608 -0.00916 0.00174
Br18 0.00036 -0.00003 -0.00035
Br19 -0.00014 0.00084 -0.00068
Br20 -0.07959 -0.03886 -0.00018
Br21 -0.00079 -0.00012 0.00001
Br22 0.00958 0.00352 -0.00159
Br23 -0.00052 0.00108 -0.00067
Br24 0.00025 -0.00037 -0.00029
Br25 -0.00041 0.00198 0.00267
Br26 0.00034 0.00020 0.00063
Br27 -0.00001 -0.00001 -0.00013
Br28 0.01007 -0.00500 0.00271
Np1 -0.00141 0.00008 0.00424
Np2 -0.00144 0.00042 -0.00091
Np3 0.05613 0.03984 0.00255
Np4 0.00052 -0.00086 0.00265
Np5 0.00062 -0.00300 -0.00095

Br20 moved by -0.01499 -0.00056 0.00004; energy -155672.468552
K1 0.00043 0.00003 0.00131
K2 0.00091 -0.00034 -0.00075
K3 -0.00024 -0.00001 0.00014
Br1 -0.00126 0.00072 0.00014
Br2 0.00232 0.00023 -0.00035
Br3 0.00045 -0.00029 0.00106
Br4 0.00010 0.00035 -0.00017
Br5 -0.00460 0.00078 0.00876
Br6 -0.00011 0.00028 0.00100
Br7 0.00008 0.00005 -0.00032
Br8 0.00034 -0.00144 0.00014
Br9 -0.00144 -0.00024 0.00021
Br10 0.00127 -0.00037 -0.00066
Br11 -0.00018 0.00031 0.00042
Br12 0.00217 -0.00270 0.00525
Br13 0.00005 0.00027 -0.00043
Br14 -0.00044 -0.00033 -0.00012
Br15 0.00050 -0.00184 0.00356
Br16 0.00330 -0.00301 -0.00367
Br17 -0.00710 0.00951 -0.00237
Br18 0.00022 0.00027 -0.00113
Br19 0.00067 -0.00032 0.00027
Br20 0.08191 0.03915 -0.00008
Br21 -0.00059 0.00018 0.00009
Br22 -0.00936 -0.00257 0.00022
Br23 -0.00012 -0.00094 0.00047
Br24 -0.00053 -0.00041 -0.00038
Br25 -0.00073 -0.00286 -0.00175
Br26 0.00061 0.00036 0.00071
Br27 0.00078 0.00014 0.00006
Br28 -0.00963 0.00411 -0.00266
Np1 -0.00328 0.00035 -0.00556
Np2 -0.00145 -0.00027 -0.00024
Np3 -0.05635 -0.04330 -0.00316
Np4 0.00160 0.00034 -0.00339
Np5 -0.00033 0.00379 0.00337

Br20 moved by 0.00387 0.01449 0.00043; energy -155672.468664
K1 -0.00014 -0.00180 -0.00161
K2 0.00089 0.00284 -0.00106
K3 -0.00011 0.00008 0.00111
Br1 0.00130 0.00050 0.00002
Br2 -0.00026 0.00030 -0.00023
Br3 -0.00034 0.00070 -0.00060
Br4 0.00037 -0.00053 -0.00211
Br5 0.00131 -0.00038 -0.00517
Br6 0.00046 0.00006 -0.00133
Br7 0.00031 -0.00038 0.00015
Br8 0.00055 -0.00021 0.00037
Br9 -0.00045 0.00061 -0.00020
Br10 -0.00016 0.00094 -0.00050
Br11 -0.00003 0.00038 0.00052
Br12 0.00153 0.00230 -0.00727
Br13 0.00008 0.00041 0.00032
Br14 -0.00050 0.00000 0.00011
Br15 -0.00101 0.00267 -0.00495
Br16 -0.00094 0.00643 0.00693
Br17 0.00122 -0.00295 -0.00016
Br18 0.00026 -0.00004 -0.00022
Br19 0.00005 0.00070 -0.00118
Br20 -0.05538 -0.05337 -0.00045
Br21 -0.00076 -0.00005 -0.00003
Br22 0.00771 0.00880 -0.00172
Br23 -0.00045 0.00147 -0.00172
Br24 0.00015 -0.00029 -0.00063
Br25 -0.00009 0.00258 0.00294
Br26 0.00020 0.00001 0.00046
Br27 -0.00059 -0.00011 -0.00019
Br28 0.00572 -0.00651 0.00407
Np1 -0.00222 0.00075 0.00590
Np2 -0.00108 0.00041 -0.00071
Np3 0.04161 0.03438 0.00208
Np4 -0.00125 0.00108 0.00638
Np5 0.00205 -0.00179 0.00069

Br20 moved by -0.00387 -0.01449 -0.00043; energy -155672.468688
K1 0.00048 0.00083 0.00171
K2 -0.00047 -0.00303 0.00048
K3 -0.00028 -0.00003 -0.00032
Br1 -0.00161 0.00098 0.00016
Br2 0.00256 -0.00004 0.00025
Br3 0.00058 -0.00044 0.00135
Br4 -0.00002 0.00054 0.00017
Br5 -0.00208 0.00260 0.00670
Br6 -0.00029 0.00042 0.00178
Br7 0.00014 -0.00002 -0.00028
Br8 0.00071 -0.00072 -0.00043
Br9 -0.00168 -0.00023 0.00042
Br10 0.00132 -0.00005 -0.00046
Br11 -0.00020 0.00026 0.00048
Br12 0.00058 -0.00449 0.00754
Br13 -0.00007 0.00018 -0.00036
Br14 -0.00037 -0.00044 -0.00025
Br15 0.00065 -0.00294 0.00553
Br16 0.00124 -0.00622 -0.00534
Br17 -0.00220 0.00311 -0.00040
Br18 0.00032 0.00028 -0.00125
Br19 0.00049 -0.00015 0.00074
Br20 0.05776 0.05270 0.00022
Br21 -0.00062 0.00011 0.00012
Br22 -0.00745 -0.00786 0.00036
Br23 -0.00020 -0.00130 0.00148
Br24 -0.00044 -0.00048 -0.00006
Br25 -0.00101 -0.00343 -0.00198
Br26 0.00074 0.00055 0.00089
Br27 0.00135 0.00023 0.00012
Br28 -0.00539 0.00567 -0.00390
Np1 -0.00245 -0.00038 -0.00717
Np2 -0.00180 -0.00025 -0.00044
Np3 -0.04185 -0.03698 -0.00263
Np4 0.00331 -0.00158 -0.00697
Np5 -0.00178 0.00261 0.00173

Br20 moved by 0.00016 0.00441 0.01433; energy -155672.469037
K1 0.00010 -0.00121 -0.00078
K2 0.00013 0.00027 -0.00015
K3 -0.00019 0.00005 0.00051
Br1 0.00000 0.00085 0.00014
Br2 0.00075 -0.00055 0.00146
Br3 0.00007 0.00015 0.00020
Br4 0.00020 -0.00007 -0.00119
Br5 -0.00431 -0.00121 0.00173
Br6 0.00016 0.00018 -0.00007
Br7 0.00027 -0.00027 0.00008
Br8 0.00059 -0.00032 -0.00002
Br9 -0.00095 0.00031 -0.00006
Br10 0.00041 0.00056 -0.00051
Br11 -0.00002 0.00047 0.00063
Br12 0.00030 -0.00102 -0.00242
Br13 0.00011 0.00025 0.00001
Br14 -0.00043 -0.00015 -0.00018
Br15 -0.00007 0.00053 -0.00199
Br16 0.00118 0.00411 0.00314
Br17 0.00006 -0.00186 -0.00020
Br18 0.00021 -0.00005 -0.00047
Br19 0.00115 -0.00150 0.00096
Br20 -0.01228 -0.01472 -0.01323
Br21 -0.00077 -0.00003 0.00007
Br22 0.00198 0.00358 -0.00077
Br23 -0.00028 0.00046 -0.00076
Br24 -0.00001 -0.00049 -0.00038
Br25 0.00010 0.00202 0.00226
Br26 0.00041 0.00023 0.00063
Br27 0.00008 -0.00001 -0.00006
Br28 0.00191 -0.00183 0.00228
Np1 -0.00263 0.00113 0.00094
Np2 -0.00129 0.00015 -0.00118
Np3 0.01225 0.00883 0.00539
Np4 -0.00037 0.00130 0.00219
Np5 0.00119 -0.00015 0.00178

Br20 moved by -0.00016 -0.00441 -0.01433; energy -155672.469056
K1 0.00024 0.00025 0.00090
K2 0.00016 -0.00070 -0.00034
K3 -0.00020 0.00000 0.00027
Br1 -0.00033 0.00063 0.00004
Br2 0.00158 0.00077 -0.00135
Br3 0.00017 0.00011 0.00055
Br4 0.00015 0.00008 -0.00075
Br5 0.00343 0.00337 -0.00014
Br6 0.00000 0.00031 0.00054
Br7 0.00019 -0.00014 -0.00021
Br8 0.00067 -0.00063 -0.00005
Br9 -0.00120 0.00009 0.00027
Br10 0.00074 0.00033 -0.00045
Br11 -0.00021 0.00018 0.00037
Br12 0.00186 -0.00108 0.00262
Br13 -0.00009 0.00035 -0.00005
Br14 -0.00045 -0.00028 0.00003
Br15 -0.00023 -0.00090 0.00272
Br16 -0.00088 -0.00389 -0.00150
Br17 -0.00103 0.00200 -0.00048
Br18 0.00037 0.00029 -0.00100
Br19 -0.00061 0.00209 -0.00142
Br20 0.01156 0.01236 0.01248
Br21 -0.00061 0.00009 0.00003
Br22 -0.00162 -0.00249 -0.00061
Br23 -0.00039 -0.00032 0.00054
Br24 -0.00028 -0.00028 -0.00029
Br25 -0.00121 -0.00284 -0.00131
Br26 0.00053 0.00034 0.00071
Br27 0.00070 0.00011 0.00000
Br28 -0.00153 0.00093 -0.00207
Np1 -0.00205 -0.00071 -0.00222
Np2 -0.00160 -0.00001 0.00004
Np3 -0.00946 -0.00952 -0.00566
Np4 0.00249 -0.00184 -0.00290
Np5 -0.00088 0.00096 0.00065

Br21 moved by 0.01499 0.00056 -0.00004; energy -155672.468881
K1 0.00018 -0.00066 0.00050
K2 0.00019 -0.00019 0.00008
K3 -0.00023 -0.00054 0.00028
Br1 -0.00055 0.00124 0.00030
Br2 0.00166 0.00009 -0.00005
Br3 0.00002 0.00042 0.00002
Br4 0.00001 0.00019 -0.00065
Br5 -0.00033 0.00098 0.00081
Br6 0.00008 0.00023 0.00010
Br7 -0.00251 0.00105 -0.00035
Br8 0.00080 0.00001 -0.00014
Br9 -0.00100 0.00022 0.00005
Br10 0.00041 0.00077 -0.00161
Br11 0.00252 0.00436 0.00104
Br12 0.00108 -0.00102 0.00009
Br13 0.00240 -0.00739 -0.00650
Br14 0.00884 -0.00048 0.00115
Br15 0.00000 -0.00031 0.00004
Br16 0.00030 0.00001 0.00050
Br17 -0.00048 -0.00002 -0.00051
Br18 0.00413 -0.00023 -0.00515
Br19 0.00029 0.00030 -0.00034
Br20 -0.00044 -0.00120 -0.00029
Br21 -0.03736 -0.00719 0.03361
Br22 0.00019 0.00053 -0.00079
Br23 -0.00040 0.00042 -0.00030
Br24 0.00348 -0.00118 0.00035
Br25 -0.00012 -0.00010 -0.00039
Br26 -0.00089 -0.00196 -0.00063
Br27 0.00020 0.00062 -0.00005
Br28 0.00012 -0.00044 -0.00005
Np1 -0.00230 -0.00027 -0.00068
Np2 0.01804 0.01356 -0.02336
Np3 0.00131 -0.00025 0.00044
Np4 0.00086 -0.00048 0.00020
Np5 -0.00049 -0.00107 0.00226

Br21 moved by -0.01499 -0.00056 0.00004; energy -155672.468900
K1 0.00016 -0.00028 -0.00038
K2 0.00011 -0.00023 -0.00057
K3 -0.00015 0.00060 0.00048
Br1 0.00022 0.00024 -0.00013
Br2 0.00065 0.00016 0.00010
Br3 0.00022 -0.00016 0.00074
Br4 0.00034 -0.00018 -0.00128
Br5 -0.00047 0.00118 0.00075
Br6 0.00007 0.00028 0.00037
Br7 0.00299 -0.00147 0.00021
Br8 0.00047 -0.00096 0.00006
Br9 -0.00115 0.00017 0.00018
Br10 0.00071 0.00012 0.00067
Br11 -0.00281 -0.00378 -0.00003
Br12 0.00107 -0.00110 0.00013
Br13 -0.00234 0.00789 0.00624
Br14 -0.00961 0.00017 -0.00114
Br15 -0.00030 -0.00010 0.00073
Br16 0.00004 0.00027 0.00115
Br17 -0.00052 0.00024 -0.00021
Br18 -0.00358 0.00045 0.00366
Br19 0.00026 0.00028 -0.00011
Br20 -0.00023 -0.00110 -0.00015
Br21 0.03637 0.00771 -0.03450
Br22 0.00010 0.00052 -0.00059
Br23 -0.00026 -0.00029 0.00013
Br24 -0.00380 0.00048 -0.00110
Br25 -0.00100 -0.00080 0.00128
Br26 0.00184 0.00250 0.00201
Br27 0.00059 -0.00051 -0.00003
Br28 0.00026 -0.00045 0.00025
Np1 -0.00238 0.00071 -0.00064
Np2 -0.02132 -0.01377 0.02324
Np3 0.00145 -0.00049 -0.00085
Np4 0.00128 -0.00007 -0.00092
Np5 0.00072 0.00180 0.00028

Br21 moved by 0.00387 0.01449 0.00043; energy -155672.468867
K1 0.00010 -0.00065 0.00058
K2 0.00017 -0.00012 0.00018
K3 -0.00019 -0.00029 0.00013
Br1 0.00007 0.00038 0.00021
Br2 0.00076 0.00028 0.00014
Br3 0.00003 0.00074 0.00122
Br4 0.00016 -0.00005 -0.00072
Br5 -0.00035 0.00101 0.00077
Br6 0.00000 0.00006 0.00008
Br7 -0.00059 0.00145 -0.00190
Br8 0.00120 0.00023 -0.00071
Br9 -0.00098 0.00014 -0.00007
Br10 0.00001 0.00163 -0.00326
Br11 0.00348 0.00431 0.00090
Br12 0.00102 -0.00097 0.00010
Br13 -0.00584 0.02097 0.01182
Br14 0.00399 -0.00120 0.00205
Br15 0.00017 -0.00041 -0.00005
Br16 0.00028 -0.00001 0.00043
Br17 -0.00071 0.00002 -0.00103
Br18 0.00332 0.00011 -0.00431
Br19 0.00022 0.00019 -0.00044
Br20 -0.00050 -0.00121 -0.00029
Br21 -0.01500 -0.03776 0.00796
Br22 0.00025 0.00058 -0.00082
Br23 -0.00037 0.00029 -0.00036
Br24 0.00116 0.00030 -0.00021
Br25 0.00009 -0.00060 -0.00018
Br26 -0.00022 0.00083 0.00162
Br27 0.00006 0.00027 0.00060
Br28 -0.00003 -0.00028 -0.00038
Np1 -0.00258 0.00072 -0.00185
Np2 0.01163 0.01299 -0.01999
Np3 0.00152 -0.00034 0.00088
Np4 0.00094 -0.00005 0.00053
Np5 -0.00327 -0.00354 0.00635

Br21 moved by -0.00387 -0.01449 -0.00043; energy -155672.468869
K1 0.00024 -0.00031 -0.00046
K2 0.00014 -0.00028 -0.00068
K3 -0.00019 0.00035 0.00065
Br1 -0.00042 0.00112 -0.00003
Br2 0.00157 -0.00005 -0.00009
Br3 0.00020 -0.00045 -0.00044
Br4 0.00019 0.00007 -0.00120
Br5 -0.00045 0.00114 0.00081
Br6 0.00018 0.00040 0.00041
Br7 0.00104 -0.00186 0.00180
Br8 0.00007 -0.00117 0.00063
Br9 -0.00117 0.00023 0.00030
Br10 0.00113 -0.00073 0.00229
Br11 -0.00382 -0.00374 0.00015
Br12 0.00113 -0.00115 0.00014
Br13 0.00626 -0.02086 -0.01245
Br14 -0.00478 0.00074 -0.00218
Br15 -0.00050 0.00006 0.00081
Br16 0.00006 0.00029 0.00122
Br17 -0.00029 0.00017 0.00031
Br18 -0.00271 0.00012 0.00279
Br19 0.00031 0.00039 0.00003
Br20 -0.00017 -0.00110 -0.00016
Br21 0.01361 0.03836 -0.00790
Br22 0.00003 0.00047 -0.00056
Br23 -0.00027 -0.00014 0.00013
Br24 -0.00141 -0.00106 -0.00047
Br25 -0.00124 -0.00030 0.00106
Br26 0.00118 -0.00026 -0.00031
Br27 0.00071 -0.00013 -0.00066
Br28 0.00040 -0.00061 0.00058
Np1 -0.00211 -0.00027 0.00049
Np2 -0.01489 -0.01282 0.01938
Np3 0.00125 -0.00040 -0.00131
Np4 0.00119 -0.00051 -0.00125
Np5 0.00354 0.00431 -0.00384

Br21 moved by 0.00016 0.00441 0.01433; energy -155672.468770
K1 0.00015 -0.00035 -0.00044
K2 0.00013 -0.00013 -0.00016
K3 -0.00020 0.00059 0.00051
Br1 -0.00092 0.00122 0.00003
Br2 0.00202 -0.00026 -0.00010
Br3 -0.00024 0.00089 0.00041
Br4 0.00038 -0.00041 -0.00146
Br5 -0.00041 0.00140 0.00099
Br6 0.00000 0.00008 0.00019
Br7 0.00185 -0.00226 0.00176
Br8 0.00086 -0.00044 -0.00058
Br9 -0.00116 -0.00001 0.00011
Br10 -0.00033 0.00016 0.00348
Br11 0.00001 -0.00002 -0.00178
Br12 0.00105 -0.00100 0.00022
Br13 -0.00598 0.02115 0.01122
Br14 -0.00105 0.00174 0.00081
Br15 -0.00015 -0.00030 0.00045
Br16 -0.00001 0.00030 0.00114
Br17 -0.00069 0.00006 -0.00061
Br18 -0.00323 0.00058 0.00415
Br19 0.00015 -0.00017 -0.00035
Br20 -0.00042 -0.00123 -0.00020
Br21 0.02957 -0.00950 -0.05297
Br22 0.00019 0.00059 -0.00058
Br23 -0.00020 -0.00040 0.00007
Br24 -0.00033 -0.00094 0.00043
Br25 -0.00025 -0.00115 0.00027
Br26 0.00357 0.00571 0.00717
Br27 0.00023 0.00044 0.00029
Br28 0.00004 -0.00019 -0.00029
Np1 -0.00244 0.00076 -0.00005
Np2 -0.02234 -0.01475 0.02148
Np3 0.00186 -0.00071 -0.00052
Np4 0.00096 0.00078 -0.00040
Np5 -0.00268 -0.00222 0.00529

Br21 moved by -0.00016 -0.00441 -0.01433; energy -155672.468764
K1 0.00019 -0.00060 0.00057
K2 0.00018 -0.00028 -0.00030
K3 -0.00019 -0.00053 0.00024
Br1 0.00059 0.00026 0.00014
Br2 0.00029 0.00051 0.00014
Br3 0.00047 -0.00061 0.00034
Br4 -0.00004 0.00044 -0.00045
Br5 -0.00038 0.00073 0.00053
Br6 0.00015 0.00039 0.00031
Br7 -0.00137 0.00185 -0.00184
Br8 0.00043 -0.00048 0.00047
Br9 -0.00097 0.00038 0.00011
Br10 0.00145 0.00081 -0.00462
Br11 -0.00023 0.00070 0.00280
Br12 0.00110 -0.00112 -0.00002
Br13 0.00681 -0.02166 -0.01246
Br14 0.00017 -0.00218 -0.00098
Br15 -0.00015 -0.00009 0.00029
Br16 0.00035 -0.00002 0.00049
Br17 -0.00032 0.00013 -0.00016
Br18 0.00383 -0.00033 -0.00560
Br19 0.00038 0.00071 -0.00011
Br20 -0.00025 -0.00107 -0.00025
Br21 -0.03088 0.01128 0.05352
Br22 0.00010 0.00046 -0.00081
Br23 -0.00045 0.00052 -0.00028
Br24 0.00012 0.00018 -0.00107
Br25 -0.00084 0.00025 0.00059
Br26 -0.00248 -0.00499 -0.00563
Br27 0.00049 -0.00028 -0.00034
Br28 0.00031 -0.00067 0.00044
Np1 -0.00225 -0.00030 -0.00127
Np2 0.01846 0.01422 -0.02210
Np3 0.00091 -0.00006 0.00020
Np4 0.00118 -0.00127 -0.00030
Np5 0.00286 0.00273 -0.00260

Br22 moved by 0.01499 0.00056 -0.00004; energy -155672.468480
K1 0.00048 0.00051 -0.00150
K2 0.00015 -0.00155 -0.00038
K3 -0.00023 0.00002 0.00021
Br1 -0.00114 0.00072 -0.00014
Br2 0.00191 0.00036 0.00035
Br3 0.00031 -0.00015 0.00085
Br4 0.00015 0.00016 -0.00044
Br5 -0.00030 0.00266 0.00564
Br6 0.00004 0.00027 0.00054
Br7 0.00014 -0.00024 0.00005
Br8 0.00126 -0.00171 -0.00023
Br9 -0.00123 0.00049 0.00035
Br10 0.00064 0.00052 -0.00070
Br11 -0.00013 0.00036 0.00052
Br12 0.00965 -0.00237 0.00534
Br13 0.00004 0.00034 -0.00027
Br14 -0.00058 -0.00016 -0.00012
Br15 0.00007 -0.00121 0.00278
Br16 0.00862 -0.00326 -0.00494
Br17 -0.00138 0.00127 -0.00187
Br18 0.00033 0.00019 -0.00107
Br19 -0.00010 0.00106 -0.00037
Br20 0.00910 0.00452 -0.00006
Br21 -0.00065 0.00013 0.00007
Br22 -0.09092 -0.05047 0.00894
Br23 -0.00018 -0.00018 0.00031
Br24 -0.00020 -0.00066 -0.00028
Br25 -0.00116 0.00002 0.00045
Br26 0.00047 0.00036 0.00071
Br27 0.00072 0.00005 -0.00008
Br28 -0.00369 0.00311 -0.00369
Np1 -0.00198 0.00102 -0.00400
Np2 -0.00147 -0.00009 -0.00038
Np3 0.06833 0.04546 -0.00711
Np4 0.00184 -0.00161 -0.00236
Np5 0.00107 0.00006 0.00287

Br22 moved by -0.01499 -0.00056 0.00004; energy -155672.468495
K1 -0.00017 -0.00147 0.00158
K2 0.00016 0.00117 -0.00012
K3 -0.00015 0.00003 0.00058
Br1 0.00081 0.00075 0.00029
Br2 0.00040 -0.00012 -0.00032
Br3 -0.00008 0.00041 -0.00010
Br4 0.00019 -0.00015 -0.00150
Br5 -0.00053 -0.00050 -0.00410
Br6 0.00012 0.00022 -0.00009
Br7 0.00031 -0.00017 -0.00016
Br8 0.00002 0.00084 0.00012
Br9 -0.00091 -0.00008 -0.00013
Br10 0.00051 0.00038 -0.00023
Br11 -0.00010 0.00029 0.00048
Br12 -0.00749 0.00022 -0.00496
Br13 -0.00002 0.00025 0.00023
Br14 -0.00030 -0.00027 -0.00003
Br15 -0.00039 0.00090 -0.00215
Br16 -0.00831 0.00354 0.00650
Br17 0.00046 -0.00116 0.00130
Br18 0.00025 0.00004 -0.00041
Br19 0.00066 -0.00050 -0.00007
Br20 -0.00965 -0.00680 -0.00037
Br21 -0.00073 -0.00008 0.00003
Br22 0.08736 0.04842 -0.00994
Br23 -0.00048 0.00034 -0.00053
Br24 -0.00009 -0.00011 -0.00038
Br25 0.00003 -0.00090 0.00044
Br26 0.00046 0.00020 0.00064
Br27 0.00006 0.00005 0.00000
Br28 0.00399 -0.00407 0.00390
Np1 -0.00268 -0.00060 0.00274
Np2 -0.00141 0.00025 -0.00077
Np3 -0.06168 -0.04303 0.00627
Np4 0.00023 0.00108 0.00175
Np5 -0.00084 0.00063 -0.00047

Br22 moved by 0.00387 0.01449 0.00043; energy -155672.468601
K1 0.00063 0.00000 -0.00110
K2 0.00039 -0.00126 -0.00047
K3 -0.00022 0.00005 0.00041
Br1 -0.00098 0.00068 -0.00026
Br2 0.00183 0.00007 -0.00011
Br3 0.00023 -0.00003 0.00059
Br4 0.00021 -0.00002 -0.00068
Br5 0.00181 0.00326 0.00659
Br6 0.00015 0.00021 0.00013
Br7 0.00016 -0.00030 0.00011
Br8 -0.00024 0.00320 -0.00130
Br9 -0.00105 0.00055 0.00018
Br10 0.00048 0.00054 -0.00047
Br11 -0.00013 0.00036 0.00051
Br12 0.00375 -0.00362 0.00210
Br13 0.00000 0.00035 -0.00025
Br14 -0.00065 -0.00005 -0.00016
Br15 -0.00024 -0.00012 0.00059
Br16 0.00307 -0.00473 -0.00291
Br17 0.00006 -0.00082 -0.00055
Br18 0.00031 0.00011 -0.00088
Br19 0.00004 0.00094 -0.00042
Br20 0.00471 0.00781 0.00051
Br21 -0.00068 0.00010 0.00011
Br22 -0.06980 -0.06112 0.00924
Br23 -0.00021 0.00023 -0.00014
Br24 -0.00010 -0.00064 -0.00001
Br25 -0.00099 0.00012 0.00054
Br26 0.00037 0.00030 0.00067
Br27 0.00055 -0.00001 -0.00018
Br28 0.00043 0.00568 -0.00451
Np1 -0.00288 0.00235 -0.00244
Np2 -0.00123 0.00003 -0.00038
Np3 0.05910 0.04818 -0.00686
Np4 0.00109 -0.00134 -0.00050
Np5 0.00004 -0.00105 0.00227

Br22 moved by -0.00387 -0.01449 -0.00043; energy -155672.468598
K1 -0.00029 -0.00097 0.00121
K2 -0.00009 0.00084 -0.00004
K3 -0.00017 0.00001 0.00037
Br1 0.00066 0.00080 0.00042
Br2 0.00048 0.00019 0.00015
Br3 0.00001 0.00028 0.00016
Br4 0.00014 0.00003 -0.00126
Br5 -0.00257 -0.00103 -0.00497
Br6 0.00000 0.00028 0.00034
Br7 0.00030 -0.00011 -0.00023
Br8 0.00155 -0.00419 0.00123
Br9 -0.00111 -0.00015 0.00004
Br10 0.00068 0.00034 -0.00048
Br11 -0.00010 0.00029 0.00049
Br12 -0.00164 0.00149 -0.00189
Br13 0.00002 0.00024 0.00021
Br14 -0.00023 -0.00038 0.00001
Br15 -0.00007 -0.00025 0.00016
Br16 -0.00280 0.00498 0.00455
Br17 -0.00107 0.00104 -0.00013
Br18 0.00026 0.00013 -0.00060
Br19 0.00051 -0.00036 -0.00001
Br20 -0.00535 -0.01010 -0.00096
Br21 -0.00070 -0.00005 -0.00001
Br22 0.06665 0.06039 -0.01024
Br23 -0.00045 -0.00009 -0.00006
Br24 -0.00019 -0.00014 -0.00067
Br25 -0.00015 -0.00102 0.00035
Br26 0.00057 0.00026 0.00068
Br27 0.00023 0.00011 0.00010
Br28 -0.00002 -0.00648 0.00462
Np1 -0.00180 -0.00192 0.00116
Np2 -0.00165 0.00012 -0.00077
Np3 -0.05289 -0.04720 0.00610
Np4 0.00105 0.00078 -0.00022
Np5 0.00025 0.00181 0.00018

Br22 moved by 0.00016 0.00441 0.01433; energy -155672.468980
K1 -0.00006 -0.00021 0.01030
K2 0.00012 -0.00017 -0.00006
K3 -0.00019 -0.00004 0.00012
Br1 -0.00022 0.00092 0.00181
Br2 0.00175 -0.00015 -0.00021
Br3 0.00028 -0.00007 0.00063
Br4 0.00008 0.00021 -0.00060
Br5 0.00259 0.00386 0.00328
Br6 0.00002 0.00028 0.00054
Br7 0.00032 -0.00057 0.00046
Br8 0.00044 0.00067 -0.00071
Br9 -0.00101 0.00052 0.00011
Br10 0.00065 0.00040 -0.00043
Br11 -0.00003 0.00046 0.00069
Br12 0.00311 -0.00109 0.00179
Br13 -0.00005 0.00020 -0.00011
Br14 -0.00033 -0.00024 -0.00036
Br15 -0.00022 0.00004 -0.00019
Br16 -0.00246 -0.00251 0.00056
Br17 -0.00018 -0.00062 -0.00019
Br18 0.00030 -0.00023 -0.00021
Br19 0.00027 0.00027 -0.00020
Br20 -0.00029 0.00036 0.00016
Br21 -0.00078 -0.00006 0.00022
Br22 -0.00598 -0.00661 -0.02372
Br23 -0.00026 0.00063 -0.00008
Br24 -0.00020 -0.00046 -0.00015
Br25 -0.00071 -0.00030 0.00038
Br26 0.00046 0.00040 0.00079
Br27 0.00048 -0.00005 -0.00008
Br28 -0.00160 -0.00299 -0.00052
Np1 -0.00285 0.00073 -0.00240
Np2 -0.00158 0.00056 -0.00159
Np3 0.00736 0.00671 0.00856
Np4 0.00083 -0.00079 -0.00034
Np5 -0.00002 -0.00006 0.00173

Br22 moved by -0.00016 -0.00441 -0.01433; energy -155672.468992
K1 0.00039 -0.00075 -0.01090
K2 0.00018 -0.00024 -0.00043
K3 -0.00019 0.00010 0.00065
Br1 -0.00009 0.00055 -0.00155
Br2 0.00057 0.00038 0.00025
Br3 -0.00004 0.00033 0.00012
Br4 0.00026 -0.00020 -0.00133
Br5 -0.00331 -0.00159 -0.00166
Br6 0.00014 0.00020 -0.00006
Br7 0.00014 0.00017 -0.00059
Br8 0.00082 -0.00161 0.00065
Br9 -0.00113 -0.00015 0.00010
Br10 0.00050 0.00049 -0.00052
Br11 -0.00020 0.00019 0.00031
Br12 -0.00094 -0.00104 -0.00160
Br13 0.00007 0.00038 0.00006
Br14 -0.00054 -0.00019 0.00021
Br15 -0.00009 -0.00043 0.00097
Br16 0.00281 0.00283 0.00110
Br17 -0.00084 0.00084 -0.00053
Br18 0.00028 0.00047 -0.00128
Br19 0.00026 0.00029 -0.00023
Br20 -0.00045 -0.00275 -0.00062
Br21 -0.00060 0.00012 -0.00012
Br22 0.00656 0.00791 0.02294
Br23 -0.00038 -0.00049 -0.00012
Br24 -0.00009 -0.00031 -0.00053
Br25 -0.00044 -0.00060 0.00051
Br26 0.00049 0.00017 0.00056
Br27 0.00029 0.00017 0.00002
Br28 0.00199 0.00208 0.00076
Np1 -0.00183 -0.00029 0.00110
Np2 -0.00130 -0.00041 0.00045
Np3 -0.00490 -0.00772 -0.00901
Np4 0.00131 0.00024 -0.00041
Np5 0.00033 0.00087 0.00072

Br23 moved by 0.01499 0.00056 -0.00004; energy -155672.468912
K1 0.00460 0.00388 0.00429
K2 0.00006 -0.00003 -0.00058
K3 -0.00006 -0.00086 -0.00161
Br1 -0.00001 0.00065 0.00008
Br2 0.00110 0.00018 0.00013
Br3 0.00012 0.00025 0.00034
Br4 0.00011 0.00021 -0.00070
Br5 -0.00039 0.00105 0.00073
Br6 0.00105 -0.00230 -0.00268
Br7 0.00091 -0.00039 0.00000
Br8 0.00054 -0.00054 0.00012
Br9 0.00926 -0.00002 0.00176
Br10 0.00059 0.00042 -0.00046
Br11 -0.00030 -0.00014 0.00048
Br12 0.00106 -0.00103 0.00006
Br13 0.00000 0.00027 -0.00005
Br14 -0.00042 -0.00007 -0.00002
Br15 -0.00116 -0.00033 0.00237
Br16 0.00110 -0.00100 -0.00071
Br17 -0.00053 0.00015 -0.00065
Br18 0.00039 -0.00020 -0.00066
Br19 0.00223 -0.00324 0.00103
Br20 -0.00052 -0.00118 -0.00013
Br21 -0.00074 0.00001 0.00016
Br22 0.00026 0.00060 -0.00064
Br23 -0.03515 0.03100 -0.01011
Br24 -0.00016 -0.00041 -0.00043
Br25 -0.00056 -0.00048 0.00047
Br26 0.00046 -0.00007 0.00018
Br27 -0.00144 0.00187 0.00008
Br28 0.00036 -0.00068 0.00035
Np1 -0.00232 -0.00010 -0.00085
Np2 -0.00102 0.00119 -0.00033
Np3 0.00103 0.00006 -0.00007
Np4 0.01932 -0.02936 0.00691
Np5 0.00023 0.00066 0.00114

Br23 moved by -0.01499 -0.00056 0.00004; energy -155672.468922
K1 -0.00419 -0.00466 -0.00402
K2 0.00024 -0.00039 0.00009
K3 -0.00036 0.00093 0.00245
Br1 -0.00033 0.00083 0.00009
Br2 0.00123 0.00006 -0.00008
Br3 0.00011 0.00001 0.00041
Br4 0.00024 -0.00019 -0.00123
Br5 -0.00041 0.00112 0.00085
Br6 -0.00090 0.00278 0.00314
Br7 -0.00047 0.00000 -0.00013
Br8 0.00072 -0.00040 -0.00019
Br9 -0.01146 0.00029 -0.00143
Br10 0.00057 0.00047 -0.00049
Br11 0.00007 0.00079 0.00052
Br12 0.00109 -0.00109 0.00017
Br13 0.00002 0.00033 0.00000
Br14 -0.00046 -0.00037 -0.00013
Br15 0.00086 -0.00003 -0.00165
Br16 -0.00077 0.00129 0.00239
Br17 -0.00047 0.00006 -0.00006
Br18 0.00019 0.00044 -0.00082
Br19 -0.00169 0.00386 -0.00148
Br20 -0.00014 -0.00114 -0.00033
Br21 -0.00064 0.00005 -0.00006
Br22 0.00003 0.00045 -0.00074
Br23 0.03448 -0.03026 0.00940
Br24 -0.00014 -0.00036 -0.00024
Br25 -0.00060 -0.00041 0.00042
Br26 0.00048 0.00062 0.00116
Br27 0.00225 -0.00175 -0.00015
Br28 0.00001 -0.00021 -0.00015
Np1 -0.00235 0.00053 -0.00047
Np2 -0.00187 -0.00102 -0.00080
Np3 0.00174 -0.00081 -0.00035
Np4 -0.01718 0.02806 -0.00740
Np5 0.00008 0.00014 0.00130

Br23 moved by 0.00387 0.01449 0.00043; energy -155672.468712
K1 0.00397 0.00352 0.00308
K2 0.00033 -0.00025 0.00034
K3 -0.00120 0.00173 0.00450
Br1 -0.00033 0.00073 0.00011
Br2 0.00121 0.00007 -0.00007
Br3 0.00026 -0.00022 0.00065
Br4 0.00018 -0.00035 -0.00133
Br5 -0.00039 0.00119 0.00095
Br6 -0.00231 0.00138 0.00483
Br7 0.00000 0.00258 -0.00123
Br8 0.00068 -0.00047 -0.00030
Br9 -0.00132 -0.00363 -0.00161
Br10 0.00051 0.00041 -0.00066
Br11 0.00019 0.00114 0.00029
Br12 0.00111 -0.00107 0.00033
Br13 -0.00001 0.00047 0.00001
Br14 -0.00056 -0.00042 0.00010
Br15 0.00078 0.00126 -0.00588
Br16 -0.00140 0.00214 0.00368
Br17 0.00016 -0.00141 0.00031
Br18 0.00019 0.00203 -0.00144
Br19 -0.00250 0.00701 -0.00264
Br20 0.00052 -0.00007 -0.00017
Br21 -0.00038 0.00015 -0.00043
Br22 -0.00007 0.00074 -0.00016
Br23 0.02173 -0.06890 0.00564
Br24 -0.00020 -0.00032 -0.00029
Br25 -0.00057 -0.00038 0.00034
Br26 0.00169 0.00034 0.00077
Br27 0.00292 0.00523 0.00058
Br28 -0.00001 0.00032 -0.00008
Np1 -0.00247 0.00086 -0.00071
Np2 -0.00203 -0.00429 0.00018
Np3 0.00105 -0.00267 -0.00175
Np4 -0.02208 0.05097 -0.00971
Np5 0.00038 0.00017 0.00177

Br23 moved by -0.00387 -0.01449 -0.00043; energy -155672.468706
K1 -0.00338 -0.00423 -0.00271
K2 -0.00003 -0.00017 -0.00084
K3 0.00083 -0.00163 -0.00371
Br1 0.00000 0.00073 0.00007
Br2 0.00111 0.00018 0.00012
Br3 -0.00002 0.00048 0.00011
Br4 0.00017 0.00037 -0.00059
Br5 -0.00041 0.00098 0.00063
Br6 0.00240 -0.00083 -0.00442
Br7 0.00047 -0.00296 0.00109
Br8 0.00058 -0.00049 0.00022
Br9 -0.00087 0.00411 0.00180
Br10 0.00063 0.00047 -0.00029
Br11 -0.00041 -0.00050 0.00069
Br12 0.00105 -0.00104 -0.00009
Br13 0.00003 0.00015 -0.00004
Br14 -0.00032 -0.00002 -0.00023
Br15 -0.00098 -0.00168 0.00671
Br16 0.00172 -0.00185 -0.00200
Br17 -0.00116 0.00161 -0.00101
Br18 0.00039 -0.00175 -0.00006
Br19 0.00308 -0.00647 0.00212
Br20 -0.00118 -0.00223 -0.00028
Br21 -0.00101 -0.00008 0.00053
Br22 0.00036 0.00031 -0.00121
Br23 -0.02416 0.07089 -0.00679
Br24 -0.00010 -0.00044 -0.00039
Br25 -0.00057 -0.00051 0.00055
Br26 -0.00075 0.00021 0.00058
Br27 -0.00216 -0.00524 -0.00062
Br28 0.00039 -0.00121 0.00028
Np1 -0.00220 -0.00044 -0.00063
Np2 -0.00085 0.00441 -0.00129
Np3 0.00170 0.00190 0.00132
Np4 0.02573 -0.05366 0.00974
Np5 -0.00006 0.00063 0.00066

Br23 moved by 0.00016 0.00441 0.01433; energy -155672.468918
K1 0.00492 0.00418 0.00474
K2 0.00013 -0.00047 0.00006
K3 -0.00186 0.00302 0.01442
Br1 -0.00003 0.00062 0.00015
Br2 0.00122 0.00028 0.00053
Br3 0.00047 0.00002 0.00096
Br4 -0.00002 0.00046 -0.00018
Br5 -0.00032 0.00103 0.00187
Br6 -0.00267 0.00443 0.00009
Br7 0.00030 -0.00036 -0.00019
Br8 0.00070 -0.00035 0.00013
Br9 -0.00033 -0.00236 -0.00011
Br10 0.00061 0.00059 -0.00025
Br11 -0.00037 -0.00039 0.00038
Br12 0.00115 -0.00113 0.00118
Br13 -0.00012 0.00014 0.00020
Br14 -0.00030 -0.00073 -0.00004
Br15 0.00084 -0.00339 0.00343
Br16 -0.00142 0.00196 0.00342
Br17 -0.00137 0.00182 -0.00015
Br18 0.00042 0.00042 -0.00127
Br19 -0.00007 0.00112 -0.00033
Br20 -0.00053 -0.00228 -0.00043
Br21 -0.00082 -0.00013 0.00014
Br22 0.00049 0.00045 -0.00047
Br23 -0.00059 -0.01403 -0.03050
Br24 0.00008 -0.00007 -0.00020
Br25 -0.00059 -0.00040 0.00066
Br26 0.00076 0.00023 0.00051
Br27 0.00021 0.00215 -0.00028
Br28 -0.00005 -0.00011 -0.00010
Np1 -0.00260 0.00002 -0.00329
Np2 -0.00150 0.00072 -0.00020
Np3 0.00203 -0.00020 -0.00149
Np4 0.00164 0.00285 0.00691
Np5 -0.00042 -0.00011 -0.00031

Br23 moved by -0.00016 -0.00441 -0.01433; energy -155672.468918
K1 -0.00436 -0.00490 -0.00448
K2 0.00018 0.00005 -0.00055
K3 0.00155 -0.00308 -0.01460
Br1 -0.00031 0.00085 0.00003
Br2 0.00111 -0.00004 -0.00050
Br3 -0.00023 0.00023 -0.00020
Br4 0.00036 -0.00044 -0.00174
Br5 -0.00048 0.00114 -0.00028
Br6 0.00284 -0.00397 0.00039
Br7 0.00016 -0.00005 0.00007
Br8 0.00056 -0.00058 -0.00020
Br9 -0.00185 0.00274 0.00028
Br10 0.00054 0.00030 -0.00070
Br11 0.00014 0.00105 0.00062
Br12 0.00101 -0.00099 -0.00095
Br13 0.00014 0.00046 -0.00024
Br14 -0.00058 0.00030 -0.00012
Br15 -0.00109 0.00295 -0.00263
Br16 0.00169 -0.00161 -0.00167
Br17 0.00036 -0.00161 -0.00054
Br18 0.00016 -0.00018 -0.00022
Br19 0.00060 -0.00045 -0.00016
Br20 -0.00014 -0.00004 -0.00003
Br21 -0.00057 0.00018 -0.00004
Br22 -0.00020 0.00060 -0.00090
Br23 -0.00018 0.01371 0.03112
Br24 -0.00037 -0.00070 -0.00047
Br25 -0.00056 -0.00050 0.00023
Br26 0.00019 0.00033 0.00084
Br27 0.00060 -0.00203 0.00024
Br28 0.00042 -0.00077 0.00030
Np1 -0.00208 0.00041 0.00196
Np2 -0.00141 -0.00058 -0.00095
Np3 0.00074 -0.00055 0.00107
Np4 0.00033 -0.00313 -0.00769
Np5 0.00072 0.00090 0.00274

Br24 moved by 0.01499 0.00056 -0.00004; energy -155672.468954
K1 0.00005 -0.00035 -0.00018
K2 0.00010 -0.00028 -0.00066
K3 -0.00013 -0.00025 0.00034
Br1 0.00562 -0.00298 -0.00018
Br2 0.00151 0.00029 -0.00012
Br3 0.00196 0.00307 0.00238
Br4 0.00023 0.00043 -0.00087
Br5 -0.00049 0.00157 0.00032
Br6 -0.00039 0.00065 0.00106
Br7 0.00036 -0.00017 -0.00017
Br8 -0.00055 -0.00178 0.00130
Br9 -0.00099 0.00023 0.00018
Br10 0.00440 0.00117 0.00010
Br11 0.00007 -0.00005 0.00038
Br12 0.00147 -0.00033 -0.00112
Br13 0.00044 0.00110 -0.00088
Br14 0.00192 0.00022 -0.00721
Br15 -0.00045 0.00008 0.00074
Br16 0.00008 0.00020 0.00101
Br17 0.00057 0.00190 0.00276
Br18 0.00087 -0.00033 -0.00104
Br19 0.00024 0.00032 -0.00002
Br20 0.00005 -0.00095 -0.00015
Br21 0.00293 0.00042 -0.00035
Br22 0.00007 0.00058 -0.00076
Br23 -0.00034 0.00002 0.00017
Br24 -0.02822 -0.01261 -0.01153
Br25 -0.00198 -0.00013 -0.00035
Br26 0.00087 0.00025 0.00064
Br27 0.00040 0.00001 -0.00010
Br28 0.00022 -0.00035 0.00018
Np1 -0.00481 -0.00300 0.00054
Np2 -0.00386 0.00001 0.00179
Np3 0.00128 -0.00090 -0.00014
Np4 0.00150 -0.00034 -0.00200
Np5 0.01501 0.01227 0.01397

Br24 moved by -0.01499 -0.00056 0.00004; energy -155672.468959
K1 0.00029 -0.00059 0.00030
K2 0.00020 -0.00014 0.00016
K3 -0.00026 0.00030 0.00042
Br1 -0.00593 0.00458 0.00036
Br2 0.00074 -0.00002 0.00016
Br3 -0.00168 -0.00275 -0.00157
Br4 0.00011 -0.00041 -0.00104
Br5 -0.00032 0.00061 0.00124
Br6 0.00058 -0.00019 -0.00056
Br7 0.00010 -0.00024 0.00005
Br8 0.00179 0.00081 -0.00139
Br9 -0.00116 0.00013 0.00005
Br10 -0.00337 -0.00022 -0.00116
Br11 -0.00031 0.00070 0.00061
Br12 0.00069 -0.00178 0.00131
Br13 -0.00042 -0.00050 0.00082
Br14 -0.00266 -0.00069 0.00705
Br15 0.00010 -0.00044 0.00003
Br16 0.00026 0.00008 0.00063
Br17 -0.00156 -0.00168 -0.00346
Br18 -0.00029 0.00055 -0.00043
Br19 0.00026 0.00025 -0.00037
Br20 -0.00071 -0.00136 -0.00030
Br21 -0.00426 -0.00040 0.00049
Br22 0.00021 0.00046 -0.00062
Br23 -0.00028 0.00014 -0.00039
Br24 0.02790 0.01205 0.01133
Br25 0.00082 -0.00076 0.00123
Br26 0.00009 0.00031 0.00071
Br27 0.00038 0.00012 0.00002
Br28 0.00015 -0.00053 0.00003
Np1 0.00013 0.00337 -0.00185
Np2 0.00087 0.00020 -0.00292
Np3 0.00149 0.00015 -0.00026
Np4 0.00065 -0.00022 0.00124
Np5 -0.01459 -0.01191 -0.01198

Br24 moved by 0.00387 0.01449 0.00043; energy -155672.468885
K1 0.00017 -0.00053 -0.00001
K2 0.00008 -0.00035 -0.00055
K3 -0.00035 -0.00022 -0.00051
Br1 -0.00450 -0.00082 -0.00038
Br2 -0.00432 -0.00028 0.00124
Br3 0.00297 0.00317 0.00343
Br4 -0.00045 -0.00004 -0.00092
Br5 -0.00095 0.00100 -0.00015
Br6 -0.00061 0.00092 0.00163
Br7 0.00004 0.00004 -0.00009
Br8 -0.00146 -0.00232 0.00215
Br9 -0.00087 0.00019 0.00021
Br10 0.00369 -0.00087 -0.00052
Br11 0.00024 0.00100 0.00042
Br12 0.00156 -0.00062 -0.00172
Br13 0.00185 0.00184 -0.00181
Br14 0.00085 0.00099 -0.00350
Br15 -0.00057 0.00024 0.00050
Br16 0.00021 0.00005 0.00074
Br17 0.00198 0.00291 0.00508
Br18 -0.00001 0.00043 -0.00148
Br19 0.00027 0.00012 0.00005
Br20 -0.00022 -0.00101 -0.00035
Br21 -0.00058 0.00106 -0.00087
Br22 -0.00013 0.00037 -0.00072
Br23 -0.00032 0.00013 0.00028
Br24 -0.01808 -0.03337 -0.01769
Br25 -0.00415 0.00516 0.00154
Br26 0.00054 0.00016 0.00069
Br27 0.00027 0.00000 -0.00012
Br28 0.00013 -0.00026 0.00001
Np1 0.00601 0.00499 0.00073
Np2 -0.00141 -0.00023 -0.00063
Np3 0.00150 -0.00025 0.00084
Np4 0.00156 -0.00009 -0.00245
Np5 0.01508 0.01649 0.01490

Br24 moved by -0.00387 -0.01449 -0.00043; energy -155672.468895
K1 0.00017 -0.00041 0.00013
K2 0.00022 -0.00007 0.00005
K3 -0.00004 0.00028 0.00125
Br1 0.00416 0.00248 0.00060
Br2 0.00645 0.00059 -0.00120
Br3 -0.00260 -0.00281 -0.00252
Br4 0.00078 0.00007 -0.00099
Br5 0.00014 0.00117 0.00167
Br6 0.00080 -0.00046 -0.00114
Br7 0.00042 -0.00044 -0.00003
Br8 0.00276 0.00139 -0.00229
Br9 -0.00127 0.00017 0.00003
Br10 -0.00260 0.00180 -0.00041
Br11 -0.00047 -0.00036 0.00060
Br12 0.00061 -0.00148 0.00186
Br13 -0.00186 -0.00128 0.00177
Br14 -0.00169 -0.00139 0.00336
Br15 0.00024 -0.00061 0.00026
Br16 0.00014 0.00022 0.00090
Br17 -0.00301 -0.00271 -0.00585
Br18 0.00057 -0.00020 0.00001
Br19 0.00025 0.00044 -0.00047
Br20 -0.00043 -0.00129 -0.00011
Br21 -0.00082 -0.00100 0.00098
Br22 0.00041 0.00067 -0.00066
Br23 -0.00030 0.00001 -0.00048
Br24 0.01853 0.03293 0.01807
Br25 0.00307 -0.00616 -0.00070
Br26 0.00041 0.00042 0.00066
Br27 0.00050 0.00013 0.00005
Br28 0.00024 -0.00063 0.00019
Np1 -0.01065 -0.00450 -0.00204
Np2 -0.00150 0.00041 -0.00055
Np3 0.00127 -0.00049 -0.00121
Np4 0.00058 -0.00047 0.00170
Np5 -0.01547 -0.01642 -0.01353

Br24 moved by 0.00016 0.00441 0.01433; energy -155672.468783
K1 -0.00001 -0.00056 -0.00003
K2 -0.00023 0.00040 -0.00037
K3 -0.00005 -0.00028 0.00049
Br1 -0.00240 -0.00065 0.00153
Br2 -0.00082 -0.00020 0.00009
Br3 0.00249 0.00250 0.00285
Br4 0.00012 -0.00001 -0.00120
Br5 -0.00070 0.00112 0.00093
Br6 -0.00107 0.00153 0.00100
Br7 -0.00038 0.00069 -0.00073
Br8 -0.00303 -0.00526 0.00926
Br9 -0.00132 -0.00032 -0.00099
Br10 0.00381 -0.00120 0.00095
Br11 0.00024 0.00135 0.00062
Br12 0.00090 -0.00153 0.00072
Br13 0.00093 0.00083 -0.00203
Br14 -0.00732 0.00285 0.01229
Br15 -0.00046 -0.00016 0.00038
Br16 -0.00008 0.00035 0.00126
Br17 0.00163 0.00368 0.00559
Br18 0.00216 0.00020 -0.00340
Br19 0.00020 0.00015 0.00004
Br20 -0.00027 -0.00141 -0.00022
Br21 -0.00019 0.00024 0.00054
Br22 0.00009 0.00078 -0.00060
Br23 -0.00045 0.00014 0.00014
Br24 -0.01381 -0.02265 -0.04636
Br25 -0.00346 0.00354 0.00144
Br26 -0.00034 -0.00046 0.00014
Br27 -0.00046 0.00027 -0.00001
Br28 0.00023 -0.00031 0.00017
Np1 0.00147 0.00255 -0.00088
Np2 0.00341 -0.00667 0.00510
Np3 0.00147 -0.00086 -0.00101
Np4 0.00273 0.00080 -0.00148
Np5 0.01493 0.01858 0.01378

Br24 moved by -0.00016 -0.00441 -0.01433; energy -155672.468794
K1 0.00034 -0.00037 0.00012
K2 0.00055 -0.00084 -0.00015
K3 -0.00034 0.00034 0.00028
Br1 0.00212 0.00219 -0.00129
Br2 0.00310 0.00046 -0.00007
Br3 -0.00219 -0.00214 -0.00205
Br4 0.00022 0.00003 -0.00073
Br5 -0.00010 0.00105 0.00061
Br6 0.00119 -0.00099 -0.00051
Br7 0.00086 -0.00111 0.00062
Br8 0.00441 0.00445 -0.00976
Br9 -0.00081 0.00077 0.00126
Br10 -0.00274 0.00214 -0.00191
Br11 -0.00050 -0.00074 0.00033
Br12 0.00126 -0.00061 -0.00052
Br13 -0.00092 -0.00023 0.00201
Br14 0.00650 -0.00348 -0.01106
Br15 0.00019 -0.00024 0.00044
Br16 0.00041 -0.00006 0.00040
Br17 -0.00264 -0.00353 -0.00636
Br18 -0.00153 -0.00007 0.00199
Br19 0.00037 0.00044 -0.00052
Br20 -0.00038 -0.00088 -0.00023
Br21 -0.00116 -0.00017 -0.00047
Br22 0.00018 0.00026 -0.00078
Br23 -0.00024 -0.00004 -0.00029
Br24 0.01448 0.02305 0.04559
Br25 0.00237 -0.00451 -0.00058
Br26 0.00131 0.00104 0.00122
Br27 0.00128 -0.00019 -0.00005
Br28 0.00015 -0.00058 0.00005
Np1 -0.00619 -0.00214 -0.00038
Np2 -0.00656 0.00707 -0.00620
Np3 0.00128 0.00012 0.00059
Np4 -0.00067 -0.00141 0.00067
Np5 -0.01561 -0.01909 -0.01228

Br25 moved by 0.01499 0.00056 -0.00004; energy -155672.468576
K1 0.00017 -0.00044 0.00010
K2 0.00072 -0.00091 0.00159
K3 -0.00019 0.00006 0.00008
Br1 -0.00041 0.00190 0.00029
Br2 0.00140 0.00109 -0.00056
Br3 0.00037 -0.00040 0.00078
Br4 0.00010 0.00045 -0.00059
Br5 0.00258 -0.00327 0.00047
Br6 0.00014 0.00014 0.00029
Br7 0.00020 -0.00007 -0.00009
Br8 -0.00285 -0.00239 0.00314
Br9 -0.00093 0.00025 0.00013
Br10 0.01010 -0.00403 -0.00039
Br11 0.00030 0.00102 0.00119
Br12 0.00133 -0.00159 -0.00035
Br13 0.00737 0.00178 -0.00312
Br14 -0.00059 -0.00007 -0.00013
Br15 -0.00042 0.00059 -0.00042
Br16 0.00033 -0.00011 0.00057
Br17 0.00586 -0.00005 0.00447
Br18 0.00021 0.00027 -0.00076
Br19 0.00007 0.00030 -0.00027
Br20 -0.00009 -0.00064 0.00039
Br21 -0.00026 0.00059 0.00016
Br22 -0.00042 0.00027 -0.00073
Br23 -0.00031 0.00007 -0.00012
Br24 -0.00141 -0.00354 -0.00226
Br25 -0.08033 0.05515 -0.00239
Br26 0.00052 0.00027 0.00046
Br27 0.00031 0.00008 -0.00010
Br28 0.00024 -0.00055 -0.00004
Np1 -0.00308 0.00120 -0.00171
Np2 -0.00209 -0.00119 -0.00069
Np3 0.00122 0.00071 0.00122
Np4 0.00090 -0.00022 -0.00007
Np5 0.05893 -0.04672 -0.00051

Br25 moved by -0.01499 -0.00056 0.00004; energy -155672.468581
K1 0.00017 -0.00051 0.00003
K2 -0.00040 0.00050 -0.00212
K3 -0.00020 -0.00001 0.00068
Br1 0.00011 -0.00043 -0.00011
Br2 0.00091 -0.00080 0.00060
Br3 -0.00014 0.00065 -0.00003
Br4 0.00024 -0.00043 -0.00133
Br5 -0.00332 0.00534 0.00108
Br6 0.00002 0.00035 0.00019
Br7 0.00025 -0.00033 -0.00003
Br8 0.00417 0.00138 -0.00321
Br9 -0.00122 0.00013 0.00010
Br10 -0.00896 0.00494 -0.00057
Br11 -0.00055 -0.00038 -0.00021
Br12 0.00083 -0.00053 0.00056
Br13 -0.00733 -0.00115 0.00319
Br14 -0.00028 -0.00037 -0.00002
Br15 0.00010 -0.00099 0.00121
Br16 0.00001 0.00040 0.00109
Br17 -0.00690 0.00030 -0.00525
Br18 0.00037 -0.00003 -0.00073
Br19 0.00047 0.00027 -0.00015
Br20 -0.00054 -0.00165 -0.00084
Br21 -0.00113 -0.00054 -0.00005
Br22 0.00071 0.00079 -0.00064
Br23 -0.00035 0.00007 -0.00008
Br24 0.00114 0.00271 0.00157
Br25 0.08169 -0.05886 0.00323
Br26 0.00043 0.00029 0.00088
Br27 0.00048 0.00003 0.00002
Br28 0.00013 -0.00033 0.00024
Np1 -0.00161 -0.00079 0.00040
Np2 -0.00080 0.00136 -0.00044
Np3 0.00153 -0.00149 -0.00161
Np4 0.00124 -0.00033 -0.00067
Np5 -0.06129 0.05043 0.00302

Br25 moved by 0.00387 0.01449 0.00043; energy -155672.468913
K1 0.00016 -0.00058 -0.00002
K2 0.00001 0.00072 -0.00119
K3 -0.00021 -0.00002 0.00031
Br1 0.00114 -0.00170 -0.00016
Br2 -0.00030 0.00217 -0.00006
Br3 0.00008 0.00028 0.00028
Br4 0.00014 -0.00025 -0.00108
Br5 -0.00367 0.00444 0.00048
Br6 0.00000 0.00029 0.00033
Br7 0.00023 -0.00020 -0.00006
Br8 -0.00061 0.00560 -0.00389
Br9 -0.00106 0.00017 0.00016
Br10 -0.00336 0.00412 -0.00023
Br11 -0.00013 0.00017 0.00020
Br12 0.00082 -0.00077 -0.00019
Br13 -0.00021 -0.00213 0.00193
Br14 -0.00013 -0.00040 -0.00003
Br15 -0.00012 -0.00021 0.00026
Br16 0.00009 0.00055 0.00114
Br17 -0.00043 -0.00169 -0.00161
Br18 0.00046 -0.00005 -0.00069
Br19 0.00035 0.00018 -0.00020
Br20 0.00200 0.00132 0.00162
Br21 -0.00028 -0.00006 -0.00055
Br22 0.00042 0.00091 -0.00070
Br23 -0.00035 0.00014 -0.00009
Br24 -0.00042 0.00434 0.00152
Br25 0.03555 -0.04441 0.00271
Br26 0.00048 0.00027 0.00053
Br27 0.00032 0.00009 0.00001
Br28 0.00026 -0.00058 0.00021
Np1 -0.00081 0.00002 0.00027
Np2 -0.00191 0.00038 -0.00015
Np3 0.00016 -0.00189 -0.00047
Np4 0.00106 -0.00018 -0.00032
Np5 -0.02972 0.02897 -0.00027

Br25 moved by -0.00387 -0.01449 -0.00043; energy -155672.468930
K1 0.00018 -0.00036 0.00014
K2 0.00029 -0.00115 0.00067
K3 -0.00017 0.00007 0.00046
Br1 -0.00148 0.00323 0.00035
Br2 0.00265 -0.00199 0.00011
Br3 0.00016 -0.00002 0.00048
Br4 0.00020 0.00027 -0.00084
Br5 0.00296 -0.00232 0.00108
Br6 0.00012 0.00022 0.00014
Br7 0.00022 -0.00020 -0.00006
Br8 0.00180 -0.00647 0.00375
Br9 -0.00110 0.00024 0.00004
Br10 0.00460 -0.00323 -0.00072
Br11 -0.00010 0.00047 0.00080
Br12 0.00134 -0.00136 0.00042
Br13 0.00029 0.00273 -0.00202
Br14 -0.00075 -0.00004 -0.00013
Br15 -0.00016 -0.00019 0.00053
Br16 0.00025 -0.00027 0.00051
Br17 -0.00053 0.00190 0.00094
Br18 0.00013 0.00029 -0.00080
Br19 0.00022 0.00040 -0.00025
Br20 -0.00271 -0.00370 -0.00215
Br21 -0.00112 0.00013 0.00067
Br22 -0.00014 0.00014 -0.00068
Br23 -0.00032 -0.00001 -0.00009
Br24 0.00009 -0.00514 -0.00218
Br25 -0.03587 0.04337 -0.00172
Br26 0.00046 0.00030 0.00082
Br27 0.00046 0.00002 -0.00007
Br28 0.00011 -0.00030 -0.00001
Np1 -0.00393 0.00037 -0.00157
Np2 -0.00097 -0.00023 -0.00099
Np3 0.00262 0.00114 0.00006
Np4 0.00107 -0.00037 -0.00043
Np5 0.02911 -0.02792 0.00275

Br25 moved by 0.00016 0.00441 0.01433; energy -155672.469054
K1 0.00017 -0.00049 -0.00022
K2 0.00022 -0.00039 0.00182
K3 -0.00021 0.00013 0.00013
Br1 0.00091 -0.00059 0.00004
Br2 0.00002 0.00023 0.00028
Br3 0.00011 0.00033 0.00028
Br4 0.00008 -0.00005 -0.00111
Br5 -0.00200 0.00281 -0.00049
Br6 -0.00001 0.00026 0.00072
Br7 0.00040 -0.00037 0.00015
Br8 0.00284 -0.00235 -0.00158
Br9 -0.00117 0.00021 0.00023
Br10 -0.00150 0.00215 -0.00003
Br11 0.00006 0.00040 0.00255
Br12 0.00093 -0.00077 -0.00076
Br13 -0.00096 0.00050 0.00196
Br14 -0.00046 -0.00023 -0.00043
Br15 -0.00032 0.00016 0.00042
Br16 0.00011 0.00048 0.00110
Br17 0.00177 -0.00169 0.00010
Br18 0.00014 0.00003 -0.00037
Br19 0.00058 0.00011 0.00016
Br20 0.00237 0.00136 0.00146
Br21 -0.00137 -0.00042 -0.00016
Br22 0.00027 0.00076 -0.00078
Br23 -0.00033 -0.00005 0.00009
Br24 -0.00096 0.00258 0.00098
Br25 0.01308 -0.01440 -0.01207
Br26 0.00062 0.00046 0.00096
Br27 0.00061 -0.00005 0.00006
Br28 0.00013 -0.00031 0.00011
Np1 -0.00177 -0.00012 0.00068
Np2 -0.00176 -0.00025 -0.00197
Np3 0.00016 -0.00196 0.00055
Np4 0.00112 -0.00007 -0.00152
Np5 -0.01387 0.01159 0.00664

Br25 moved by -0.00016 -0.00441 -0.01433; energy -155672.469043
K1 0.00017 -0.00045 0.00035
K2 0.00009 0.00001 -0.00258
K3 -0.00017 -0.00007 0.00064
Br1 -0.00124 0.00206 0.00014
Br2 0.00229 0.00003 -0.00025
Br3 0.00013 -0.00007 0.00048
Br4 0.00026 0.00007 -0.00081
Br5 0.00120 -0.00064 0.00208
Br6 0.00020 0.00016 -0.00023
Br7 0.00005 -0.00003 -0.00028
Br8 -0.00159 0.00137 0.00155
Br9 -0.00099 0.00019 0.00000
Br10 0.00274 -0.00131 -0.00091
Br11 -0.00029 0.00024 -0.00148
Br12 0.00123 -0.00135 0.00098
Br13 0.00099 0.00009 -0.00204
Br14 -0.00041 -0.00020 0.00028
Br15 -0.00003 -0.00046 0.00030
Br16 0.00024 -0.00021 0.00054
Br17 -0.00278 0.00194 -0.00082
Br18 0.00043 0.00021 -0.00113
Br19 -0.00003 0.00050 -0.00050
Br20 -0.00310 -0.00377 -0.00197
Br21 -0.00002 0.00049 0.00027
Br22 0.00002 0.00029 -0.00059
Br23 -0.00035 0.00016 -0.00038
Br24 0.00062 -0.00334 -0.00165
Br25 -0.01435 0.01375 0.01336
Br26 0.00030 0.00011 0.00038
Br27 0.00019 0.00012 -0.00013
Br28 0.00024 -0.00058 0.00009
Np1 -0.00291 0.00055 -0.00201
Np2 -0.00112 0.00038 0.00085
Np3 0.00263 0.00124 -0.00098
Np4 0.00104 -0.00048 0.00083
Np5 0.01432 -0.01097 -0.00440

Br26 moved by 0.01499 0.00056 -0.00004; energy -155672.468854
K1 0.00018 -0.00097 0.00059
K2 0.00025 -0.00022 -0.00096
K3 -0.00014 -0.00081 0.00085
Br1 -0.00042 0.00091 0.00011
Br2 0.00144 0.00015 -0.00001
Br3 -0.00001 0.00035 0.00011
Br4 0.00014 0.00019 -0.00085
Br5 -0.00037 0.00102 0.00103
Br6 0.00111 0.00187 -0.00045
Br7 -0.00200 0.00078 -0.00154
Br8 0.00069 -0.00027 0.00016
Br9 -0.00090 0.00078 0.00041
Br10 0.00060 0.00051 -0.00036
Br11 0.00242 0.00447 0.00441
Br12 0.00113 -0.00112 0.00036
Br13 0.00029 -0.00020 -0.00115
Br14 0.00332 -0.00142 0.00157
Br15 -0.00007 -0.00006 0.00146
Br16 0.00024 0.00005 0.00063
Br17 -0.00064 0.00068 -0.00035
Br18 0.00436 0.00155 -0.00233
Br19 0.00282 0.00164 0.00313
Br20 -0.00046 -0.00141 -0.00021
Br21 -0.00212 -0.00039 0.00358
Br22 0.00016 0.00042 -0.00067
Br23 -0.00041 0.00135 -0.00018
Br24 0.00024 -0.00040 -0.00123
Br25 -0.00053 -0.00046 0.00063
Br26 -0.04184 -0.01677 -0.01232
Br27 0.01089 -0.01157 -0.00585
Br28 0.00041 -0.00078 0.00020
Np1 -0.00229 -0.00006 -0.00083
Np2 0.02235 0.02276 0.01153
Np3 0.00128 0.00024 -0.00061
Np4 -0.00182 -0.00263 -0.00168
Np5 -0.00030 -0.00018 0.00083

Br26 moved by -0.01499 -0.00056 0.00004; energy -155672.468837
K1 0.00016 0.00001 -0.00046
K2 0.00005 -0.00019 0.00046
K3 -0.00024 0.00086 -0.00007
Br1 0.00008 0.00056 0.00006
Br2 0.00088 0.00009 0.00005
Br3 0.00025 -0.00010 0.00065
Br4 0.00021 -0.00018 -0.00108
Br5 -0.00043 0.00115 0.00055
Br6 -0.00095 -0.00133 0.00092
Br7 0.00245 -0.00118 0.00144
Br8 0.00057 -0.00068 -0.00024
Br9 -0.00125 -0.00038 -0.00019
Br10 0.00056 0.00038 -0.00059
Br11 -0.00265 -0.00381 -0.00340
Br12 0.00103 -0.00100 -0.00013
Br13 -0.00027 0.00078 0.00109
Br14 -0.00424 0.00098 -0.00179
Br15 -0.00022 -0.00033 -0.00067
Br16 0.00009 0.00024 0.00103
Br17 -0.00036 -0.00049 -0.00037
Br18 -0.00384 -0.00140 0.00087
Br19 -0.00221 -0.00103 -0.00348
Br20 -0.00021 -0.00090 -0.00024
Br21 0.00072 0.00048 -0.00342
Br22 0.00013 0.00064 -0.00071
Br23 -0.00025 -0.00122 -0.00001
Br24 -0.00054 -0.00036 0.00054
Br25 -0.00062 -0.00044 0.00026
Br26 0.04331 0.01815 0.01419
Br27 -0.01010 0.01193 0.00590
Br28 -0.00005 -0.00010 -0.00002
Np1 -0.00239 0.00049 -0.00049
Np2 -0.02572 -0.02364 -0.01337
Np3 0.00149 -0.00100 0.00021
Np4 0.00394 0.00204 0.00090
Np5 0.00061 0.00100 0.00163

Br26 moved by 0.00387 0.01449 0.00043; energy -155672.468685
K1 0.00045 -0.00152 0.00030
K2 0.00001 -0.00008 -0.00062
K3 -0.00008 -0.00069 0.00097
Br1 -0.00048 0.00087 0.00013
Br2 0.00152 0.00018 0.00000
Br3 -0.00004 0.00039 0.00010
Br4 0.00020 0.00009 -0.00100
Br5 -0.00040 0.00118 0.00116
Br6 0.00111 0.00190 -0.00063
Br7 -0.00384 0.00679 -0.00144
Br8 0.00057 -0.00043 0.00057
Br9 -0.00499 0.00119 0.00072
Br10 0.00067 0.00035 -0.00019
Br11 0.00319 0.00613 0.00566
Br12 0.00114 -0.00113 0.00046
Br13 0.00049 -0.00062 -0.00014
Br14 0.00196 -0.00285 0.00125
Br15 -0.00066 -0.00041 0.00118
Br16 0.00021 0.00031 0.00100
Br17 -0.00060 0.00075 -0.00019
Br18 0.00415 0.00143 -0.00431
Br19 0.00250 0.00118 0.00248
Br20 -0.00044 -0.00147 -0.00020
Br21 -0.00325 0.00093 0.00620
Br22 0.00023 0.00049 -0.00057
Br23 -0.00073 0.00058 -0.00020
Br24 -0.00007 -0.00049 -0.00130
Br25 -0.00058 -0.00047 0.00069
Br26 -0.02465 -0.05952 -0.03433
Br27 -0.00651 0.01204 0.00562
Br28 0.00031 -0.00054 -0.00008
Np1 -0.00235 -0.00001 -0.00078
Np2 0.02465 0.03040 0.01746
Np3 0.00150 -0.00017 -0.00107
Np4 0.00484 0.00283 0.00120
Np5 -0.00002 0.00039 -0.00010

Br26 moved by -0.00387 -0.01449 -0.00043; energy -155672.468668
K1 -0.00013 0.00057 -0.00016
K2 0.00030 -0.00033 0.00010
K3 -0.00031 0.00073 -0.00019
Br1 0.00014 0.00060 0.00005
Br2 0.00081 0.00005 0.00004
Br3 0.00027 -0.00012 0.00064
Br4 0.00014 -0.00006 -0.00091
Br5 -0.00040 0.00099 0.00041
Br6 -0.00091 -0.00131 0.00108
Br7 0.00447 -0.00746 0.00137
Br8 0.00070 -0.00050 -0.00065
Br9 0.00286 -0.00077 -0.00046
Br10 0.00049 0.00054 -0.00077
Br11 -0.00346 -0.00557 -0.00471
Br12 0.00101 -0.00099 -0.00023
Br13 -0.00046 0.00121 0.00007
Br14 -0.00285 0.00246 -0.00142
Br15 0.00038 0.00004 -0.00036
Br16 0.00013 -0.00004 0.00064
Br17 -0.00041 -0.00054 -0.00053
Br18 -0.00365 -0.00123 0.00291
Br19 -0.00189 -0.00062 -0.00284
Br20 -0.00023 -0.00084 -0.00025
Br21 0.00186 -0.00085 -0.00614
Br22 0.00007 0.00056 -0.00081
Br23 0.00007 -0.00038 0.00000
Br24 -0.00022 -0.00028 0.00063
Br25 -0.00057 -0.00042 0.00020
Br26 0.02756 0.06063 0.03641
Br27 0.00696 -0.01088 -0.00508
Br28 0.00006 -0.00035 0.00026
Np1 -0.00232 0.00042 -0.00053
Np2 -0.02912 -0.03159 -0.02000
Np3 0.00127 -0.00057 0.00068
Np4 -0.00294 -0.00350 -0.00201
Np5 0.00033 0.00041 0.00256

Br26 moved by 0.00016 0.00441 0.01433; energy -155672.468806
K1 0.00038 -0.00120 0.00024
K2 0.00005 0.00001 -0.00082
K3 -0.00007 -0.00053 0.00090
Br1 -0.00024 0.00076 0.00009
Br2 0.00129 0.00019 0.00002
Br3 0.00020 0.00007 0.00043
Br4 0.00021 0.00013 -0.00097
Br5 -0.00043 0.00138 0.00139
Br6 0.00056 0.00073 -0.00051
Br7 -0.00171 0.00381 -0.00145
Br8 0.00043 -0.00067 0.00072
Br9 -0.00492 0.00135 0.00053
Br10 0.00105 0.00008 -0.00036
Br11 0.00206 0.00383 0.00424
Br12 0.00112 -0.00111 0.00059
Br13 -0.00066 -0.00024 0.00180
Br14 0.00157 -0.00188 0.00215
Br15 -0.00052 -0.00027 0.00128
Br16 0.00017 0.00035 0.00099
Br17 -0.00059 0.00073 -0.00004
Br18 0.00074 -0.00077 -0.00384
Br19 0.00303 0.00180 0.00305
Br20 -0.00039 -0.00143 -0.00020
Br21 -0.00265 0.00145 0.00761
Br22 0.00020 0.00050 -0.00053
Br23 -0.00093 0.00037 -0.00034
Br24 -0.00019 -0.00039 -0.00112
Br25 -0.00077 -0.00055 0.00082
Br26 -0.01556 -0.04767 -0.03659
Br27 -0.00612 0.01073 0.00530
Br28 0.00025 -0.00105 0.00202
Np1 -0.00232 -0.00014 -0.00103
Np2 0.01802 0.02540 0.01539
Np3 0.00136 -0.00005 -0.00150
Np4 0.00488 0.00226 0.00096
Np5 0.00047 0.00201 -0.00122

Br26 moved by -0.00016 -0.00441 -0.01433; energy -155672.468784
K1 -0.00005 0.00026 -0.00012
K2 0.00025 -0.00043 0.00030
K3 -0.00032 0.00058 -0.00012
Br1 -0.00010 0.00072 0.00009
Br2 0.00104 0.00005 0.00002
Br3 0.00003 0.00019 0.00032
Br4 0.00014 -0.00012 -0.00096
Br5 -0.00037 0.00079 0.00018
Br6 -0.00040 -0.00023 0.00095
Br7 0.00215 -0.00429 0.00135
Br8 0.00083 -0.00026 -0.00081
Br9 0.00278 -0.00092 -0.00028
Br10 0.00008 0.00082 -0.00057
Br11 -0.00229 -0.00318 -0.00327
Br12 0.00103 -0.00101 -0.00035
Br13 0.00073 0.00081 -0.00192
Br14 -0.00246 0.00146 -0.00232
Br15 0.00023 -0.00011 -0.00045
Br16 0.00016 -0.00008 0.00066
Br17 -0.00042 -0.00051 -0.00068
Br18 -0.00016 0.00101 0.00239
Br19 -0.00236 -0.00118 -0.00336
Br20 -0.00028 -0.00088 -0.00026
Br21 0.00129 -0.00138 -0.00773
Br22 0.00009 0.00054 -0.00084
Br23 0.00028 -0.00020 0.00014
Br24 -0.00012 -0.00039 0.00045
Br25 -0.00038 -0.00034 0.00006
Br26 0.01760 0.04844 0.03792
Br27 0.00669 -0.00972 -0.00499
Br28 0.00013 0.00013 -0.00173
Np1 -0.00236 0.00058 -0.00029
Np2 -0.02178 -0.02628 -0.01678
Np3 0.00140 -0.00068 0.00108
Np4 -0.00294 -0.00290 -0.00176
Np5 -0.00015 -0.00128 0.00368

Br27 moved by 0.01499 0.00056 -0.00004; energy -155672.468685
K1 0.00030 -0.00176 0.00042
K2 -0.00027 0.00025 0.00005
K3 0.00009 -0.00032 0.00104
Br1 -0.00024 0.00086 0.00007
Br2 0.00124 0.00008 0.00001
Br3 0.00047 -0.00024 0.00076
Br4 0.00023 0.00009 -0.00098
Br5 -0.00039 0.00117 0.00130
Br6 0.00571 -0.00025 -0.00437
Br7 0.00031 0.00152 -0.00039
Br8 0.00050 -0.00052 0.00058
Br9 0.00376 0.00258 0.00204
Br10 0.00057 0.00043 -0.00009
Br11 0.00041 0.00106 0.00108
Br12 0.00109 -0.00107 0.00061
Br13 -0.00032 -0.00004 0.00086
Br14 0.00063 -0.00062 0.00062
Br15 -0.00180 -0.00017 0.00435
Br16 0.00006 0.00057 0.00115
Br17 -0.00096 0.00150 -0.00034
Br18 0.00114 0.00028 -0.00150
Br19 0.00945 -0.00338 0.00031
Br20 -0.00069 -0.00207 -0.00027
Br21 -0.00086 -0.00025 0.00003
Br22 0.00048 0.00060 -0.00061
Br23 -0.00229 0.00342 -0.00123
Br24 -0.00015 -0.00048 -0.00121
Br25 -0.00066 -0.00050 0.00067
Br26 0.01087 -0.00908 -0.00300
Br27 -0.06493 -0.01354 -0.00610
Br28 -0.00021 0.00005 -0.00047
Np1 -0.00263 0.00043 -0.00143
Np2 -0.00701 -0.00273 -0.00293
Np3 0.00241 -0.00058 -0.00066
Np4 0.04339 0.02180 0.01034
Np5 0.00028 0.00088 -0.00068

Br27 moved by -0.01499 -0.00056 0.00004; energy -155672.468684
K1 0.00004 0.00082 -0.00030
K2 0.00056 -0.00066 -0.00053
K3 -0.00048 0.00038 -0.00027
Br1 -0.00010 0.00062 0.00011
Br2 0.00108 0.00015 0.00003
Br3 -0.00023 0.00049 0.00001
Br4 0.00011 -0.00008 -0.00095
Br5 -0.00040 0.00099 0.00027
Br6 -0.00557 0.00081 0.00472
Br7 0.00015 -0.00194 0.00027
Br8 0.00076 -0.00041 -0.00066
Br9 -0.00583 -0.00209 -0.00177
Br10 0.00058 0.00045 -0.00086
Br11 -0.00064 -0.00041 -0.00008
Br12 0.00106 -0.00104 -0.00038
Br13 0.00035 0.00063 -0.00091
Br14 -0.00152 0.00019 -0.00077
Br15 0.00147 -0.00024 -0.00356
Br16 0.00028 -0.00029 0.00050
Br17 -0.00004 -0.00130 -0.00037
Br18 -0.00056 -0.00005 0.00002
Br19 -0.00896 0.00384 -0.00061
Br20 0.00002 -0.00024 -0.00018
Br21 -0.00052 0.00032 0.00008
Br22 -0.00019 0.00045 -0.00076
Br23 0.00158 -0.00327 0.00102
Br24 -0.00015 -0.00029 0.00053
Br25 -0.00049 -0.00040 0.00022
Br26 -0.00994 0.00935 0.00417
Br27 0.06363 0.01250 0.00541
Br28 0.00058 -0.00093 0.00066
Np1 -0.00205 -0.00001 0.00011
Np2 0.00415 0.00292 0.00183
Np3 0.00036 -0.00018 0.00025
Np4 -0.03911 -0.02098 -0.01038
Np5 0.00003 -0.00008 0.00313

Br27 moved by 0.00387 0.01449 0.00043; energy -155672.468835
K1 -0.00020 -0.00013 0.00020
K2 0.00009 -0.00006 0.00005
K3 -0.00015 -0.00045 0.00081
Br1 -0.00016 0.00076 0.00007
Br2 0.00117 0.00011 0.00001
Br3 0.00011 0.00016 0.00032
Br4 0.00017 0.00010 -0.00084
Br5 -0.00041 0.00107 0.00079
Br6 0.00288 0.00019 -0.00257
Br7 0.00122 -0.00030 0.00038
Br8 0.00071 -0.00041 -0.00028
Br9 0.00760 0.00520 0.00327
Br10 0.00053 0.00051 -0.00035
Br11 -0.00007 0.00020 0.00041
Br12 0.00107 -0.00106 0.00010
Br13 -0.00006 0.00027 -0.00011
Br14 -0.00067 -0.00014 -0.00023
Br15 0.00051 0.00091 0.00417
Br16 0.00012 0.00002 0.00066
Br17 -0.00077 0.00070 -0.00053
Br18 0.00010 -0.00022 -0.00068
Br19 0.00343 -0.00198 -0.00035
Br20 -0.00051 -0.00153 -0.00024
Br21 -0.00019 0.00002 0.00038
Br22 0.00023 0.00047 -0.00076
Br23 0.00075 0.00580 0.00020
Br24 -0.00019 -0.00048 -0.00030
Br25 -0.00058 -0.00044 0.00043
Br26 -0.00859 0.01196 0.00550
Br27 -0.02843 -0.03837 -0.01521
Br28 -0.00006 -0.00010 -0.00016
Np1 -0.00232 0.00010 -0.00063
Np2 -0.00130 0.00361 0.00050
Np3 0.00170 -0.00008 0.00014
Np4 0.02217 0.01322 0.00372
Np5 0.00008 0.00037 0.00114

Br27 moved by -0.00387 -0.01449 -0.00043; energy -155672.468832
K1 0.00054 -0.00079 -0.00008
K2 0.00021 -0.00038 -0.00053
K3 -0.00023 0.00051 -0.00005
Br1 -0.00017 0.00071 0.00011
Br2 0.00115 0.00013 0.00003
Br3 0.00012 0.00010 0.00044
Br4 0.00017 -0.00009 -0.00109
Br5 -0.00039 0.00110 0.00078
Br6 -0.00271 0.00032 0.00303
Br7 -0.00076 -0.00018 -0.00048
Br8 0.00056 -0.00053 0.00019
Br9 -0.00971 -0.00471 -0.00300
Br10 0.00062 0.00038 -0.00060
Br11 -0.00017 0.00043 0.00058
Br12 0.00108 -0.00106 0.00012
Br13 0.00009 0.00033 0.00004
Br14 -0.00024 -0.00027 0.00006
Br15 -0.00077 -0.00131 -0.00335
Br16 0.00021 0.00025 0.00099
Br17 -0.00024 -0.00049 -0.00020
Br18 0.00046 0.00046 -0.00078
Br19 -0.00292 0.00254 -0.00006
Br20 -0.00016 -0.00077 -0.00021
Br21 -0.00119 0.00005 -0.00028
Br22 0.00006 0.00058 -0.00062
Br23 -0.00136 -0.00549 -0.00038
Br24 -0.00011 -0.00028 -0.00036
Br25 -0.00057 -0.00045 0.00045
Br26 0.00991 -0.01234 -0.00476
Br27 0.02743 0.03871 0.01521
Br28 0.00044 -0.00080 0.00037
Np1 -0.00235 0.00033 -0.00068
Np2 -0.00140 -0.00334 -0.00158
Np3 0.00106 -0.00067 -0.00054
Np4 -0.01890 -0.01338 -0.00413
Np5 0.00022 0.00041 0.00135

Br27 moved by 0.00016 0.00441 0.01433; energy -155672.468973
K1 -0.00011 0.00021 0.00017
K2 0.00051 -0.00052 0.00031
K3 -0.00004 0.00024 0.00021
Br1 -0.00016 0.00075 0.00007
Br2 0.00117 0.00012 0.00003
Br3 0.00013 0.00006 0.00078
Br4 0.00015 0.00010 -0.00089
Br5 -0.00040 0.00108 0.00092
Br6 -0.00129 -0.00069 -0.00043
Br7 0.00075 -0.00108 0.00006
Br8 0.00071 -0.00038 -0.00021
Br9 0.00501 0.00349 0.00286
Br10 0.00044 0.00050 -0.00033
Br11 -0.00023 0.00006 0.00026
Br12 0.00110 -0.00111 0.00023
Br13 0.00013 0.00014 -0.00003
Br14 -0.00095 -0.00008 -0.00033
Br15 0.00199 0.00263 0.00447
Br16 0.00021 -0.00016 0.00054
Br17 -0.00069 0.00049 -0.00051
Br18 0.00021 -0.00005 -0.00059
Br19 0.00155 -0.00087 0.00038
Br20 -0.00044 -0.00133 -0.00022
Br21 -0.00054 0.00067 0.00028
Br22 0.00011 0.00039 -0.00072
Br23 0.00024 0.00215 -0.00038
Br24 -0.00022 -0.00047 -0.00021
Br25 -0.00063 -0.00039 0.00051
Br26 -0.00876 0.01095 0.00543
Br27 -0.00909 -0.02369 -0.01999
Br28 0.00047 -0.00087 0.00046
Np1 -0.00239 0.00028 -0.00093
Np2 0.00017 0.00315 0.00186
Np3 0.00125 0.00034 -0.00041
Np4 0.00943 0.00369 0.00535
Np5 0.00022 0.00018 0.00102

Br27 moved by -0.00016 -0.00441 -0.01433; energy -155672.468971
K1 0.00045 -0.00113 -0.00005
K2 -0.00022 0.00009 -0.00072
K3 -0.00034 -0.00018 0.00056
Br1 -0.00018 0.00074 0.00010
Br2 0.00116 0.00011 0.00001
Br3 0.00010 0.00020 -0.00007
Br4 0.00020 -0.00008 -0.00104
Br5 -0.00040 0.00109 0.00064
Br6 0.00147 0.00119 0.00093
Br7 -0.00030 0.00062 -0.00017
Br8 0.00056 -0.00056 0.00012
Br9 -0.00715 -0.00308 -0.00257
Br10 0.00070 0.00039 -0.00063
Br11 -0.00002 0.00057 0.00073
Br12 0.00105 -0.00101 -0.00001
Br13 -0.00010 0.00046 -0.00004
Br14 0.00005 -0.00034 0.00017
Br15 -0.00223 -0.00291 -0.00359
Br16 0.00012 0.00044 0.00111
Br17 -0.00031 -0.00032 -0.00021
Br18 0.00036 0.00029 -0.00086
Br19 -0.00104 0.00146 -0.00084
Br20 -0.00023 -0.00097 -0.00023
Br21 -0.00084 -0.00060 -0.00017
Br22 0.00018 0.00067 -0.00066
Br23 -0.00086 -0.00202 0.00017
Br24 -0.00008 -0.00030 -0.00045
Br25 -0.00052 -0.00051 0.00037
Br26 0.00997 -0.01118 -0.00440
Br27 0.00924 0.02439 0.02010
Br28 -0.00009 -0.00002 -0.00025
Np1 -0.00228 0.00013 -0.00038
Np2 -0.00289 -0.00291 -0.00295
Np3 0.00150 -0.00109 0.00002
Np4 -0.00714 -0.00423 -0.00621
Np5 0.00009 0.00061 0.00149

Br28 moved by 0.01499 0.00056 -0.00004; energy -155672.468900
K1 0.00028 -0.00149 0.00026
K2 0.00068 -0.00139 -0.00033
K3 -0.00021 0.00000 0.00025
Br1 -0.00061 0.00088 0.00014
Br2 0.00156 0.00006 0.00009
Br3 0.00030 -0.00010 0.00074
Br4 0.00011 0.00020 -0.00057
Br5 -0.00070 0.00191 0.00241
Br6 0.00004 0.00015 0.00043
Br7 0.00024 -0.00007 0.00008
Br8 0.00072 -0.00043 -0.00014
Br9 -0.00112 -0.00007 0.00006
Br10 0.00075 0.00026 -0.00047
Br11 0.00000 0.00054 0.00074
Br12 0.00231 -0.00300 0.00401
Br13 -0.00012 0.00025 0.00019
Br14 -0.00023 -0.00028 -0.00024
Br15 -0.00036 0.00004 -0.00063
Br16 0.00208 -0.00332 -0.00033
Br17 0.00067 -0.00046 0.00040
Br18 0.00044 0.00010 0.00072
Br19 0.00233 0.00149 -0.00095
Br20 0.00921 0.00176 0.00058
Br21 -0.00076 -0.00017 -0.00002
Br22 -0.00362 0.00209 -0.00311
Br23 -0.00014 -0.00013 -0.00029
Br24 -0.00010 -0.00045 -0.00027
Br25 -0.00053 -0.00039 0.00038
Br26 0.00069 0.00035 0.00069
Br27 0.00002 -0.00009 0.00028
Br28 -0.03724 0.02651 -0.02792
Np1 -0.00227 -0.00003 -0.00268
Np2 -0.00143 -0.00003 -0.00198
Np3 0.02614 -0.02662 0.02646
Np4 0.00099 0.00151 -0.00001
Np5 -0.00012 0.00043 0.00101

Br28 moved by -0.01499 -0.00056 0.00004; energy -155672.468895
K1 0.00004 0.00053 -0.00015
K2 -0.00039 0.00105 -0.00015
K3 -0.00017 0.00006 0.00052
Br1 0.00027 0.00059 0.00003
Br2 0.00077 0.00018 -0.00005
Br3 -0.00007 0.00035 0.00001
Br4 0.00024 -0.00019 -0.00136
Br5 -0.00010 0.00027 -0.00084
Br6 0.00011 0.00034 0.00004
Br7 0.00022 -0.00033 -0.00020
Br8 0.00053 -0.00051 0.00007
Br9 -0.00104 0.00045 0.00018
Br10 0.00040 0.00063 -0.00048
Br11 -0.00023 0.00011 0.00026
Br12 -0.00015 0.00089 -0.00380
Br13 0.00015 0.00034 -0.00023
Br14 -0.00065 -0.00016 0.00009
Br15 0.00005 -0.00041 0.00138
Br16 -0.00173 0.00357 0.00199
Br17 -0.00166 0.00065 -0.00109
Br18 0.00012 0.00014 -0.00223
Br19 -0.00174 -0.00088 0.00049
Br20 -0.00992 -0.00408 -0.00089
Br21 -0.00063 0.00023 0.00012
Br22 0.00391 -0.00103 0.00172
Br23 -0.00052 0.00027 0.00008
Br24 -0.00019 -0.00032 -0.00041
Br25 -0.00062 -0.00051 0.00051
Br26 0.00026 0.00022 0.00067
Br27 0.00077 0.00020 -0.00036
Br28 0.03749 -0.02678 0.02725
Np1 -0.00241 0.00045 0.00137
Np2 -0.00146 0.00017 0.00084
Np3 -0.02323 0.02517 -0.02609
Np4 0.00114 -0.00204 -0.00071
Np5 0.00043 0.00037 0.00142

Br28 moved by 0.00387 0.01449 0.00043; energy -155672.468871
K1 0.00009 0.00044 -0.00113
K2 -0.00127 0.00180 0.00044
K3 -0.00017 0.00001 0.00054
Br1 0.00020 0.00054 0.00001
Br2 0.00077 0.00018 -0.00006
Br3 -0.00007 0.00038 -0.00002
Br4 0.00025 -0.00019 -0.00135
Br5 0.00009 -0.00006 -0.00077
Br6 0.00018 0.00034 -0.00024
Br7 0.00032 -0.00054 0.00004
Br8 0.00072 -0.00007 0.00007
Br9 -0.00089 0.00082 0.00026
Br10 0.00017 0.00085 -0.00041
Br11 -0.00017 0.00022 0.00039
Br12 0.00012 0.00063 -0.00367
Br13 0.00005 0.00026 -0.00012
Br14 -0.00057 -0.00008 -0.00001
Br15 0.00024 -0.00078 0.00112
Br16 -0.00293 0.00326 0.00127
Br17 0.00036 0.00253 0.00113
Br18 0.00052 0.00007 -0.00060
Br19 0.00200 0.00404 -0.00214
Br20 -0.00197 -0.00522 0.00018
Br21 -0.00071 0.00013 0.00021
Br22 0.00229 0.00604 -0.00543
Br23 -0.00053 0.00083 -0.00004
Br24 -0.00005 -0.00024 -0.00024
Br25 -0.00066 -0.00053 0.00059
Br26 0.00020 0.00029 0.00015
Br27 0.00074 0.00026 -0.00048
Br28 0.01700 -0.04636 0.03221
Np1 -0.00244 0.00073 0.00150
Np2 -0.00120 0.00067 -0.00001
Np3 -0.01448 0.03249 -0.02378
Np4 0.00172 -0.00320 0.00025
Np5 0.00008 -0.00054 0.00016

Br28 moved by -0.00387 -0.01449 -0.00043; energy -155672.468882
K1 0.00021 -0.00152 0.00120
K2 0.00146 -0.00208 -0.00089
K3 -0.00022 0.00005 0.00023
Br1 -0.00053 0.00093 0.00016
Br2 0.00155 0.00006 0.00010
Br3 0.00030 -0.00012 0.00077
Br4 0.00010 0.00020 -0.00059
Br5 -0.00088 0.00224 0.00232
Br6 -0.00002 0.00015 0.00071
Br7 0.00013 0.00013 -0.00016
Br8 0.00054 -0.00088 -0.00014
Br9 -0.00127 -0.00043 -0.00001
Br10 0.00098 0.00004 -0.00054
Br11 -0.00006 0.00043 0.00062
Br12 0.00202 -0.00274 0.00385
Br13 -0.00003 0.00034 0.00008
Br14 -0.00031 -0.00036 -0.00014
Br15 -0.00055 0.00037 -0.00035
Br16 0.00331 -0.00300 0.00041
Br17 -0.00133 -0.00225 -0.00178
Br18 0.00006 0.00016 -0.00088
Br19 -0.00138 -0.00340 0.00165
Br20 0.00130 0.00290 -0.00064
Br21 -0.00067 -0.00007 -0.00012
Br22 -0.00201 -0.00512 0.00418
Br23 -0.00012 -0.00069 -0.00015
Br24 -0.00024 -0.00053 -0.00044
Br25 -0.00048 -0.00036 0.00030
Br26 0.00073 0.00027 0.00120
Br27 0.00004 -0.00013 0.00037
Br28 -0.01721 0.04570 -0.03277
Np1 -0.00224 -0.00030 -0.00278
Np2 -0.00169 -0.00051 -0.00112
Np3 0.01786 -0.03345 0.02406
Np4 0.00042 0.00263 -0.00098
Np5 0.00022 0.00132 0.00225

Br28 moved by 0.00016 0.00441 0.01433; energy -155672.468912
K1 -0.00029 -0.00208 0.00019
K2 -0.00221 0.00376 0.00195
K3 -0.00022 -0.00005 0.00011
Br1 -0.00076 0.00094 0.00012
Br2 0.00170 0.00007 0.00007
Br3 0.00041 -0.00021 0.00093
Br4 0.00005 0.00031 -0.00035
Br5 0.00036 0.00035 0.00335
Br6 0.00001 0.00019 0.00059
Br7 0.00034 -0.00036 0.00023
Br8 0.00074 -0.00033 0.00003
Br9 -0.00110 0.00002 -0.00001
Br10 0.00068 0.00029 -0.00045
Br11 0.00008 0.00066 0.00090
Br12 0.00211 -0.00285 0.00360
Br13 -0.00024 0.00017 0.00038
Br14 -0.00008 -0.00032 -0.00038
Br15 -0.00008 -0.00012 -0.00058
Br16 -0.00104 0.00094 -0.00394
Br17 0.00106 0.00020 0.00096
Br18 0.00070 -0.00016 0.00104
Br19 0.00020 -0.00129 0.00020
Br20 0.00093 0.00061 0.00098
Br21 -0.00082 -0.00036 -0.00011
Br22 -0.00239 -0.00142 -0.00152
Br23 -0.00014 0.00008 -0.00022
Br24 -0.00005 -0.00044 -0.00021
Br25 -0.00074 -0.00034 0.00046
Br26 0.00050 0.00004 0.00241
Br27 0.00000 0.00001 0.00021
Br28 -0.02006 0.02489 -0.04337
Np1 -0.00268 0.00067 -0.00351
Np2 -0.00163 0.00036 -0.00285
Np3 0.02388 -0.02566 0.03825
Np4 0.00058 0.00131 0.00007
Np5 0.00020 0.00011 0.00046

Br28 moved by -0.00016 -0.00441 -0.01433; energy -155672.468913
K1 0.00062 0.00110 -0.00009
K2 0.00244 -0.00408 -0.00247
K3 -0.00017 0.00011 0.00066
Br1 0.00043 0.00052 0.00005
Br2 0.00062 0.00017 -0.00003
Br3 -0.00018 0.00047 -0.00018
Br4 0.00030 -0.00030 -0.00159
Br5 -0.00115 0.00181 -0.00176
Br6 0.00014 0.00031 -0.00012
Br7 0.00011 -0.00004 -0.00036
Br8 0.00051 -0.00062 -0.00011
Br9 -0.00105 0.00037 0.00024
Br10 0.00047 0.00060 -0.00050
Br11 -0.00031 -0.00001 0.00010
Br12 0.00003 0.00075 -0.00340
Br13 0.00027 0.00043 -0.00043
Br14 -0.00081 -0.00012 0.00023
Br15 -0.00022 -0.00028 0.00138
Br16 0.00138 -0.00065 0.00560
Br17 -0.00205 0.00006 -0.00166
Br18 -0.00014 0.00040 -0.00257
Br19 0.00034 0.00185 -0.00062
Br20 -0.00161 -0.00294 -0.00144
Br21 -0.00057 0.00042 0.00023
Br22 0.00270 0.00250 0.00011
Br23 -0.00052 0.00005 0.00003
Br24 -0.00025 -0.00032 -0.00046
Br25 -0.00040 -0.00056 0.00042
Br26 0.00045 0.00054 -0.00114
Br27 0.00079 0.00010 -0.00028
Br28 0.01990 -0.02500 0.04334
Np1 -0.00199 -0.00023 0.00221
Np2 -0.00125 -0.00022 0.00173
Np3 -0.02049 0.02398 -0.03830
Np4 0.00156 -0.00186 -0.00084
Np5 0.00010 0.00069 0.00199

Np1 moved by 0.01499 0.00056 -0.00004; energy -155672.468041
K1 0.00024 -0.00041 0.00020
K2 0.00028 -0.00042 -0.00001
K3 0.00293 0.00233 0.00427
Br1 0.04912 0.01078 0.00008
Br2 0.04761 0.02845 -0.00422
Br3 0.02334 -0.02938 0.03110
Br4 0.01334 -0.01717 -0.02117
Br5 0.01063 -0.01523 0.00857
Br6 -0.00007 0.00001 0.00015
Br7 -0.00033 0.00057 -0.00008
Br8 0.00066 -0.00007 -0.00011
Br9 -0.00103 0.00011 0.00011
Br10 0.00049 -0.00004 -0.00069
Br11 -0.00029 0.00041 0.00041
Br12 0.01078 -0.01415 -0.01262
Br13 -0.00019 0.00040 -0.00039
Br14 -0.00064 0.00011 0.00093
Br15 -0.00005 -0.00029 0.00028
Br16 0.00054 -0.00051 0.00056
Br17 -0.00024 0.00050 -0.00009
Br18 0.00014 0.00032 -0.00081
Br19 0.00025 0.00028 -0.00028
Br20 0.00060 -0.00126 -0.00047
Br21 -0.00066 -0.00020 0.00004
Br22 0.00054 -0.00005 -0.00102
Br23 -0.00032 -0.00005 -0.00034
Br24 -0.00308 0.00909 0.00083
Br25 -0.00132 0.00132 0.00048
Br26 0.00051 0.00024 0.00069
Br27 0.00011 0.00014 -0.00012
Br28 0.00025 -0.00054 -0.00021
Np1 -0.14929 0.02060 -0.00868
Np2 -0.00051 -0.00137 -0.00020
Np3 -0.00469 0.00785 0.00358
Np4 0.00132 -0.00007 0.00012
Np5 -0.00096 -0.00229 -0.00089

Np1 moved by -0.01499 -0.00056 0.00004; energy -155672.468116
K1 0.00010 -0.00053 -0.00008
K2 0.00002 0.00001 -0.00050
K3 -0.00330 -0.00224 -0.00335
Br1 -0.05188 -0.01126 0.00006
Br2 -0.04206 -0.02581 0.00386
Br3 -0.02298 0.02899 -0.02962
Br4 -0.01282 0.01724 0.01933
Br5 -0.01139 0.01767 -0.00731
Br6 0.00022 0.00049 0.00031
Br7 0.00078 -0.00096 -0.00005
Br8 0.00061 -0.00089 0.00004
Br9 -0.00112 0.00028 0.00012
Br10 0.00066 0.00094 -0.00026
Br11 0.00003 0.00021 0.00057
Br12 -0.00879 0.01205 0.01280
Br13 0.00021 0.00019 0.00034
Br14 -0.00023 -0.00053 -0.00111
Br15 -0.00026 -0.00011 0.00051
Br16 -0.00020 0.00080 0.00108
Br17 -0.00077 -0.00029 -0.00064
Br18 0.00045 -0.00008 -0.00068
Br19 0.00029 0.00030 -0.00015
Br20 -0.00124 -0.00103 0.00003
Br21 -0.00072 0.00026 0.00006
Br22 -0.00028 0.00108 -0.00035
Br23 -0.00034 0.00018 0.00014
Br24 0.00280 -0.01002 -0.00154
Br25 0.00021 -0.00230 0.00042
Br26 0.00043 0.00031 0.00065
Br27 0.00067 -0.00003 0.00004
Br28 0.00012 -0.00034 0.00041
Np1 0.14357 -0.02013 0.00710
Np2 -0.00236 0.00154 -0.00092
Np3 0.00749 -0.00863 -0.00389
Np4 0.00082 -0.00049 -0.00085
Np5 0.00126 0.00315 0.00339

Np1 moved by 0.00387 0.01449 0.00043; energy -155672.467950
K1 0.00011 -0.00054 0.00051
K2 0.00005 0.00023 -0.00045
K3 0.00107 -0.00352 0.00404
Br1 0.04123 0.01314 0.00079
Br2 0.03567 0.02945 -0.00351
Br3 -0.02312 0.03890 -0.03248
Br4 -0.01662 0.04024 0.04395
Br5 -0.01608 0.02770 -0.01052
Br6 0.00007 0.00118 0.00111
Br7 0.00085 -0.00117 -0.00015
Br8 0.00028 -0.00109 0.00038
Br9 -0.00092 0.00036 0.00014
Br10 0.00184 -0.00091 -0.00060
Br11 -0.00068 -0.00205 -0.00096
Br12 -0.01033 0.02004 0.01667
Br13 -0.00002 0.00036 0.00034
Br14 0.00034 -0.00111 -0.00022
Br15 -0.00020 -0.00020 0.00048
Br16 -0.00041 0.00093 0.00072
Br17 -0.00084 0.00014 -0.00056
Br18 0.00071 -0.00015 -0.00103
Br19 0.00035 0.00013 -0.00010
Br20 -0.00009 -0.00044 0.00046
Br21 -0.00117 0.00055 0.00043
Br22 0.00084 0.00227 -0.00090
Br23 -0.00068 0.00078 -0.00066
Br24 -0.00408 0.00763 0.00062
Br25 0.00017 -0.00038 0.00026
Br26 0.00021 0.00013 0.00035
Br27 0.00051 -0.00009 0.00007
Br28 -0.00011 0.00018 0.00017
Np1 -0.01470 -0.16373 -0.01473
Np2 -0.00212 0.00435 0.00087
Np3 0.00771 -0.01611 -0.00393
Np4 0.00136 -0.00119 -0.00149
Np5 -0.00123 0.00399 -0.00008

Np1 moved by -0.00387 -0.01449 -0.00043; energy -155672.467966
K1 0.00023 -0.00040 -0.00038
K2 0.00025 -0.00065 -0.00004
K3 -0.00145 0.00355 -0.00320
Br1 -0.04340 -0.01252 -0.00062
Br2 -0.03145 -0.02820 0.00333
Br3 0.02416 -0.03911 0.03429
Br4 0.01635 -0.03958 -0.04438
Br5 0.01482 -0.02513 0.01142
Br6 0.00007 -0.00069 -0.00068
Br7 -0.00040 0.00077 0.00002
Br8 0.00098 0.00014 -0.00046
Br9 -0.00127 0.00010 0.00005
Br10 -0.00066 0.00179 -0.00035
Br11 0.00044 0.00268 0.00193
Br12 0.01271 -0.02212 -0.01692
Br13 0.00002 0.00020 -0.00038
Br14 -0.00120 0.00066 0.00007
Br15 -0.00007 -0.00016 0.00028
Br16 0.00074 -0.00065 0.00092
Br17 -0.00017 0.00008 -0.00016
Br18 -0.00014 0.00038 -0.00047
Br19 0.00027 0.00050 -0.00029
Br20 -0.00055 -0.00186 -0.00090
Br21 -0.00020 -0.00045 -0.00030
Br22 -0.00058 -0.00123 -0.00046
Br23 -0.00007 -0.00070 0.00042
Br24 0.00387 -0.00846 -0.00129
Br25 -0.00131 -0.00055 0.00063
Br26 0.00070 0.00043 0.00100
Br27 0.00031 0.00012 -0.00012
Br28 0.00049 -0.00107 0.00001
Np1 0.00984 0.16349 0.01210
Np2 -0.00076 -0.00417 -0.00198
Np3 -0.00491 0.01530 0.00358
Np4 0.00078 0.00065 0.00083
Np5 0.00155 -0.00314 0.00251

Np1 moved by 0.00016 0.00441 0.01433; energy -155672.467475
K1 0.00014 0.00000 0.00289
K2 0.00052 -0.00109 0.00049
K3 0.00378 0.00178 0.00628
Br1 0.00994 0.00558 0.00420
Br2 0.00337 0.00333 0.00673
Br3 0.02034 -0.02633 0.03995
Br4 -0.02663 0.05987 0.07893
Br5 0.00799 -0.01090 0.01931
Br6 0.00094 0.00106 -0.00548
Br7 0.00115 -0.00148 -0.00082
Br8 0.00015 -0.00114 0.00131
Br9 -0.00138 -0.00037 -0.00084
Br10 0.00268 -0.00125 -0.00004
Br11 -0.00073 -0.00338 -0.00128
Br12 -0.02095 0.03523 0.04676
Br13 -0.00156 -0.00156 0.00089
Br14 0.00026 -0.00150 -0.00008
Br15 0.00030 0.00085 -0.00365
Br16 0.00111 -0.00132 -0.00352
Br17 0.00167 -0.00292 0.00121
Br18 0.00138 0.00001 -0.00233
Br19 -0.00036 0.00156 -0.00141
Br20 0.00411 0.00426 -0.00009
Br21 -0.00083 -0.00097 0.00115
Br22 -0.00283 0.00022 -0.00215
Br23 -0.00063 0.00039 -0.00291
Br24 -0.00008 0.00246 -0.00072
Br25 -0.00134 0.00060 0.00136
Br26 0.00023 0.00017 0.00023
Br27 -0.00029 0.00024 -0.00033
Br28 -0.00193 0.00248 -0.00349
Np1 -0.00377 -0.05691 -0.21853
Np2 -0.00208 0.00457 0.00271
Np3 0.00623 -0.01482 0.02741
Np4 -0.00034 -0.00013 0.01026
Np5 -0.00055 0.00138 -0.00443

Np1 moved by -0.00016 -0.00441 -0.01433; energy -155672.467500
K1 0.00020 -0.00095 -0.00278
K2 -0.00022 0.00068 -0.00097
K3 -0.00410 -0.00171 -0.00545
Br1 -0.01003 -0.00376 -0.00394
Br2 -0.00150 -0.00333 -0.00660
Br3 -0.01951 0.02564 -0.03863
Br4 0.02508 -0.05599 -0.07648
Br5 -0.00899 0.01346 -0.01791
Br6 -0.00074 -0.00054 0.00588
Br7 -0.00066 0.00104 0.00070
Br8 0.00113 0.00022 -0.00142
Br9 -0.00080 0.00079 0.00107
Br10 -0.00156 0.00218 -0.00092
Br11 0.00049 0.00397 0.00227
Br12 0.02453 -0.03947 -0.05004
Br13 0.00158 0.00209 -0.00094
Br14 -0.00111 0.00105 -0.00007
Br15 -0.00062 -0.00123 0.00437
Br16 -0.00077 0.00160 0.00520
Br17 -0.00268 0.00314 -0.00192
Br18 -0.00079 0.00021 0.00086
Br19 0.00093 -0.00095 0.00100
Br20 -0.00481 -0.00664 -0.00036
Br21 -0.00058 0.00106 -0.00101
Br22 0.00312 0.00082 0.00080
Br23 -0.00007 -0.00026 0.00268
Br24 -0.00022 -0.00333 0.00002
Br25 0.00019 -0.00150 -0.00050
Br26 0.00070 0.00040 0.00113
Br27 0.00111 -0.00016 0.00023
Br28 0.00232 -0.00340 0.00372
Np1 -0.00067 0.05591 0.21606
Np2 -0.00084 -0.00432 -0.00388
Np3 -0.00352 0.01432 -0.02820
Np4 0.00246 -0.00043 -0.01089
Np5 0.00093 -0.00058 0.00695

Np2 moved by 0.01499 0.00056 -0.00004; energy -155672.467775
K1 -0.00320 0.00123 0.00167
K2 -0.00010 -0.00016 0.00088
K3 0.00015 0.00263 -0.00110
Br1 0.00103 -0.00004 -0.00007
Br2 0.00002 -0.00023 0.00013
Br3 0.00037 -0.00001 0.00068
Br4 0.00031 0.00019 -0.00054
Br5 -0.00062 0.00176 0.00068
Br6 -0.00131 0.00041 0.00255
Br7 0.04628 -0.04293 0.01977
Br8 -0.00045 -0.00256 -0.00042
Br9 0.00186 -0.00060 -0.00122
Br10 0.00050 -0.00006 0.00033
Br11 0.02734 0.03036 0.03008
Br12 0.00078 -0.00075 -0.00043
Br13 -0.00083 -0.00268 0.00091
Br14 0.02482 -0.02411 0.00836
Br15 0.00016 -0.00018 -0.00127
Br16 -0.00025 -0.00016 0.00039
Br17 -0.00042 -0.00123 -0.00004
Br18 0.04451 0.00607 -0.04871
Br19 -0.00089 0.00157 -0.00112
Br20 -0.00032 -0.00076 -0.00018
Br21 0.01935 0.00999 -0.02562
Br22 0.00010 0.00076 -0.00089
Br23 0.00016 -0.00084 0.00016
Br24 -0.00255 0.00012 0.00432
Br25 -0.00126 -0.00072 0.00019
Br26 0.02481 0.02270 0.01565
Br27 -0.00534 0.00182 0.00129
Br28 0.00019 -0.00017 -0.00018
Np1 -0.00143 -0.00056 -0.00090
Np2 -0.18435 -0.00690 -0.00441
Np3 0.00169 -0.00092 0.00063
Np4 0.00317 0.00082 0.00018
Np5 0.00572 0.00613 -0.00176

Np2 moved by -0.01499 -0.00056 0.00004; energy -155672.467818
K1 0.00354 -0.00217 -0.00155
K2 0.00041 -0.00026 -0.00138
K3 -0.00054 -0.00257 0.00185
Br1 -0.00132 0.00149 0.00024
Br2 0.00226 0.00048 -0.00008
Br3 -0.00014 0.00026 0.00009
Br4 0.00003 -0.00016 -0.00137
Br5 -0.00018 0.00042 0.00087
Br6 0.00142 0.00014 -0.00207
Br7 -0.04453 0.04063 -0.01888
Br8 0.00174 0.00166 0.00027
Br9 -0.00398 0.00104 0.00144
Br10 0.00063 0.00095 -0.00130
Br11 -0.02784 -0.03074 -0.02998
Br12 0.00137 -0.00137 0.00062
Br13 0.00091 0.00324 -0.00102
Br14 -0.02643 0.02467 -0.00876
Br15 -0.00040 -0.00025 0.00207
Br16 0.00058 0.00043 0.00125
Br17 -0.00058 0.00141 -0.00067
Br18 -0.04517 -0.00608 0.04949
Br19 0.00150 -0.00101 0.00064
Br20 -0.00034 -0.00153 -0.00028
Br21 -0.02028 -0.00948 0.02472
Br22 0.00019 0.00029 -0.00049
Br23 -0.00087 0.00097 -0.00031
Br24 0.00221 -0.00092 -0.00526
Br25 0.00011 -0.00016 0.00069
Br26 -0.02335 -0.02146 -0.01375
Br27 0.00614 -0.00155 -0.00123
Br28 0.00017 -0.00071 0.00036
Np1 -0.00323 0.00098 -0.00040
Np2 0.18141 0.00795 0.00181
Np3 0.00108 0.00016 -0.00101
Np4 -0.00115 -0.00143 -0.00095
Np5 -0.00537 -0.00532 0.00435

Np2 moved by 0.00387 0.01449 0.00043; energy -155672.467774
K1 0.00059 0.00133 -0.00454
K2 0.00020 -0.00066 0.00041
K3 0.00005 0.00689 0.00037
Br1 -0.00196 0.00186 -0.00027
Br2 0.00198 -0.00094 -0.00035
Br3 0.00117 -0.00154 0.00158
Br4 0.00150 -0.00250 -0.00447
Br5 -0.00050 0.00164 0.00054
Br6 0.00014 -0.00106 0.00071
Br7 -0.02812 0.03856 -0.01486
Br8 0.00105 0.00038 -0.00040
Br9 0.00128 -0.00184 -0.00006
Br10 0.00041 0.00040 -0.00008
Br11 0.03648 0.05555 0.04790
Br12 0.00119 -0.00131 -0.00015
Br13 -0.00121 -0.00019 0.00087
Br14 -0.01833 0.02099 -0.00358
Br15 -0.00022 -0.00002 -0.00051
Br16 -0.00020 0.00077 0.00214
Br17 -0.00003 -0.00020 0.00015
Br18 0.01282 0.00886 -0.01391
Br19 -0.00014 -0.00024 -0.00067
Br20 -0.00002 -0.00082 -0.00023
Br21 0.01649 0.01198 -0.02347
Br22 -0.00002 0.00058 -0.00029
Br23 0.00105 -0.00482 0.00202
Br24 -0.00083 -0.00036 -0.00584
Br25 -0.00199 0.00013 -0.00015
Br26 0.02921 0.03161 0.02355
Br27 -0.00401 0.00482 0.00221
Br28 0.00003 0.00027 0.00005
Np1 -0.00364 0.00455 0.00239
Np2 -0.04955 -0.17847 -0.01163
Np3 0.00190 -0.00146 -0.00138
Np4 0.00088 0.00637 -0.00018
Np5 0.00234 -0.00110 0.00211

Np2 moved by -0.00387 -0.01449 -0.00043; energy -155672.467778
K1 -0.00025 -0.00227 0.00472
K2 0.00010 0.00025 -0.00091
K3 -0.00045 -0.00692 0.00038
Br1 0.00168 -0.00041 0.00044
Br2 0.00030 0.00120 0.00041
Br3 -0.00093 0.00180 -0.00080
Br4 -0.00118 0.00257 0.00261
Br5 -0.00030 0.00053 0.00103
Br6 0.00004 0.00151 -0.00022
Br7 0.02972 -0.03962 0.01530
Br8 0.00021 -0.00134 0.00030
Br9 -0.00341 0.00222 0.00030
Br10 0.00075 0.00048 -0.00087
Br11 -0.03877 -0.05741 -0.04992
Br12 0.00096 -0.00080 0.00038
Br13 0.00130 0.00072 -0.00096
Br14 0.01695 -0.02126 0.00333
Br15 -0.00011 -0.00031 0.00125
Br16 0.00054 -0.00049 -0.00051
Br17 -0.00096 0.00040 -0.00087
Br18 -0.01215 -0.00850 0.01236
Br19 0.00066 0.00080 0.00027
Br20 -0.00065 -0.00149 -0.00022
Br21 -0.01774 -0.01198 0.02326
Br22 0.00031 0.00047 -0.00110
Br23 -0.00169 0.00506 -0.00230
Br24 0.00047 -0.00041 0.00501
Br25 0.00086 -0.00104 0.00106
Br26 -0.02660 -0.02963 -0.02092
Br27 0.00479 -0.00444 -0.00216
Br28 0.00034 -0.00116 0.00015
Np1 -0.00102 -0.00418 -0.00379
Np2 0.04619 0.18000 0.01222
Np3 0.00086 0.00071 0.00098
Np4 0.00120 -0.00703 -0.00055
Np5 -0.00199 0.00199 0.00034

Np2 moved by 0.00016 0.00441 0.01433; energy -155672.467674
K1 0.00102 -0.00353 0.00348
K2 0.00014 0.00003 0.00185
K3 -0.00022 0.00520 -0.00238
Br1 -0.00030 0.00103 0.00008
Br2 0.00039 -0.00045 -0.00018
Br3 0.00057 -0.00048 0.00071
Br4 0.00067 -0.00141 -0.00249
Br5 -0.00040 0.00063 -0.00181
Br6 -0.00024 -0.00094 0.00235
Br7 0.00920 -0.00874 0.01380
Br8 0.00159 0.00090 -0.00141
Br9 0.00068 -0.00080 -0.00063
Br10 0.00007 0.00096 -0.00122
Br11 0.03631 0.05337 0.05794
Br12 0.00094 -0.00093 -0.00232
Br13 -0.00084 0.00506 0.00179
Br14 0.00141 0.00339 -0.00214
Br15 0.00058 -0.00048 -0.00151
Br16 0.00067 -0.00059 -0.00087
Br17 -0.00059 -0.00093 -0.00158
Br18 -0.04486 -0.00631 0.06741
Br19 0.00077 -0.00076 -0.00035
Br20 -0.00056 -0.00111 -0.00083
Br21 -0.01787 -0.01097 0.02053
Br22 0.00028 0.00070 -0.00163
Br23 0.00024 -0.00072 0.00072
Br24 0.00207 -0.00126 0.00338
Br25 -0.00109 0.00023 -0.00127
Br26 0.01916 0.02368 0.01787
Br27 -0.00288 0.00301 0.00251
Br28 -0.00126 0.00075 -0.00250
Np1 -0.00250 0.00281 0.00318
Np2 -0.00528 -0.05865 -0.18986
Np3 0.00196 -0.00128 0.00729
Np4 0.00135 0.00350 0.00040
Np5 -0.00119 -0.00492 0.00969

Np2 moved by -0.00016 -0.00441 -0.01433; energy -155672.467687
K1 -0.00064 0.00250 -0.00329
K2 0.00016 -0.00043 -0.00232
K3 -0.00018 -0.00520 0.00314
Br1 0.00003 0.00042 0.00009
Br2 0.00188 0.00072 0.00024
Br3 -0.00033 0.00075 0.00005
Br4 -0.00036 0.00147 0.00061
Br5 -0.00041 0.00154 0.00334
Br6 0.00038 0.00142 -0.00185
Br7 -0.00903 0.00851 -0.01415
Br8 -0.00034 -0.00188 0.00129
Br9 -0.00283 0.00118 0.00083
Br10 0.00106 -0.00007 0.00026
Br11 -0.03886 -0.05574 -0.05925
Br12 0.00121 -0.00117 0.00251
Br13 0.00097 -0.00457 -0.00196
Br14 -0.00196 -0.00432 0.00250
Br15 -0.00088 0.00010 0.00226
Br16 -0.00032 0.00086 0.00248
Br17 -0.00043 0.00113 0.00085
Br18 0.04274 0.00608 -0.06623
Br19 -0.00021 0.00127 -0.00007
Br20 -0.00012 -0.00121 0.00036
Br21 0.01725 0.01171 -0.02106
Br22 0.00002 0.00035 0.00023
Br23 -0.00091 0.00088 -0.00093
Br24 -0.00241 0.00044 -0.00429
Br25 -0.00002 -0.00116 0.00217
Br26 -0.01722 -0.02212 -0.01616
Br27 0.00365 -0.00276 -0.00249
Br28 0.00160 -0.00162 0.00263
Np1 -0.00217 -0.00244 -0.00453
Np2 0.00550 0.06104 0.18864
Np3 0.00084 0.00051 -0.00756
Np4 0.00075 -0.00403 -0.00115
Np5 0.00156 0.00584 -0.00718

Np3 moved by 0.01499 0.00056 -0.00004; energy -155672.467805
K1 0.00195 0.00296 0.00662
K2 0.00239 -0.00118 -0.00118
K3 -0.00019 0.00006 0.00002
Br1 0.00031 0.00090 0.00012
Br2 0.00142 -0.00035 -0.00024
Br3 0.00022 0.00000 0.00030
Br4 0.00030 -0.00037 -0.00070
Br5 0.00879 -0.00715 -0.00472
Br6 -0.00013 0.00040 0.00109
Br7 0.00046 -0.00039 -0.00023
Br8 0.00046 -0.00099 0.00028
Br9 -0.00108 0.00034 0.00043
Br10 0.00061 0.00017 -0.00047
Br11 -0.00021 0.00019 0.00044
Br12 0.01382 -0.01599 0.00823
Br13 -0.00005 0.00002 -0.00070
Br14 -0.00048 -0.00028 -0.00008
Br15 0.00053 -0.00219 0.00367
Br16 0.02084 -0.02176 -0.02730
Br17 -0.00499 0.00871 -0.00028
Br18 -0.00005 0.00018 -0.00117
Br19 0.00033 0.00127 -0.00034
Br20 0.05791 0.02944 0.00190
Br21 -0.00077 0.00017 0.00050
Br22 0.06317 0.04157 -0.00765
Br23 -0.00060 -0.00026 0.00065
Br24 -0.00027 -0.00024 -0.00030
Br25 -0.00064 -0.00173 -0.00053
Br26 0.00039 0.00044 0.00063
Br27 0.00139 0.00015 -0.00018
Br28 0.02466 -0.02296 0.02860
Np1 -0.00841 0.00771 0.00157
Np2 -0.00117 0.00050 -0.00018
Np3 -0.18248 -0.01904 -0.00662
Np4 0.00226 -0.00267 -0.00372
Np5 -0.00069 0.00236 0.00155

Np3 moved by -0.01499 -0.00056 0.00004; energy -155672.467758
K1 -0.00162 -0.00396 -0.00664
K2 -0.00206 0.00083 0.00068
K3 -0.00020 0.00000 0.00076
Br1 -0.00063 0.00056 0.00005
Br2 0.00088 0.00062 0.00027
Br3 0.00001 0.00027 0.00045
Br4 0.00005 0.00038 -0.00123
Br5 -0.00946 0.00930 0.00618
Br6 0.00033 0.00004 -0.00061
Br7 0.00000 -0.00002 0.00012
Br8 0.00081 0.00016 -0.00040
Br9 -0.00105 0.00002 -0.00018
Br10 0.00054 0.00074 -0.00048
Br11 -0.00002 0.00046 0.00057
Br12 -0.01174 0.01362 -0.00780
Br13 0.00006 0.00057 0.00065
Br14 -0.00039 -0.00016 -0.00006
Br15 -0.00091 0.00196 -0.00312
Br16 -0.02063 0.02173 0.02855
Br17 0.00407 -0.00856 -0.00019
Br18 0.00062 0.00006 -0.00029
Br19 0.00017 -0.00075 -0.00005
Br20 -0.05548 -0.02924 -0.00217
Br21 -0.00062 -0.00012 -0.00038
Br22 -0.06696 -0.04371 0.00673
Br23 0.00000 0.00044 -0.00092
Br24 -0.00002 -0.00055 -0.00037
Br25 -0.00048 0.00082 0.00141
Br26 0.00056 0.00012 0.00072
Br27 -0.00063 -0.00002 0.00009
Br28 -0.02450 0.02270 -0.02915
Np1 0.00372 -0.00727 -0.00287
Np2 -0.00171 -0.00034 -0.00098
Np3 0.18658 0.01881 0.00674
Np4 -0.00019 0.00216 0.00309
Np5 0.00089 -0.00167 0.00083

Np3 moved by 0.00387 0.01449 0.00043; energy -155672.467687
K1 0.00181 -0.00091 0.00767
K2 -0.00031 0.00371 -0.00032
K3 -0.00024 -0.00015 0.00010
Br1 -0.00032 0.00086 0.00022
Br2 0.00262 0.00143 0.00056
Br3 0.00024 0.00006 0.00123
Br4 -0.00043 0.00108 -0.00045
Br5 -0.00887 0.02021 0.01149
Br6 -0.00023 0.00020 0.00158
Br7 -0.00019 0.00073 -0.00091
Br8 -0.00042 -0.00195 0.00113
Br9 -0.00192 -0.00171 -0.00012
Br10 0.00195 -0.00100 -0.00059
Br11 -0.00021 0.00018 0.00035
Br12 -0.01152 0.02279 -0.00497
Br13 0.00006 0.00021 0.00010
Br14 0.00002 -0.00078 0.00016
Br15 -0.00020 -0.00196 0.00366
Br16 -0.01597 0.03515 0.03566
Br17 -0.00635 0.00876 -0.00208
Br18 0.00036 0.00062 -0.00081
Br19 0.00154 -0.00201 0.00086
Br20 0.05483 0.03222 0.00160
Br21 -0.00059 0.00011 -0.00018
Br22 0.05590 0.04684 -0.00648
Br23 0.00013 -0.00246 0.00096
Br24 -0.00068 -0.00006 -0.00093
Br25 0.00058 -0.00257 -0.00085
Br26 0.00103 0.00033 0.00093
Br27 0.00043 0.00043 0.00054
Br28 -0.01937 0.03356 -0.02841
Np1 0.00471 -0.01556 -0.00841
Np2 -0.00183 -0.00078 -0.00084
Np3 -0.05754 -0.18888 -0.00933
Np4 0.00209 0.00392 -0.00556
Np5 -0.00113 0.00740 0.00242

Np3 moved by -0.00387 -0.01449 -0.00043; energy -155672.467684
K1 -0.00149 -0.00007 -0.00770
K2 0.00064 -0.00405 -0.00019
K3 -0.00014 0.00020 0.00068
Br1 0.00002 0.00062 -0.00006
Br2 -0.00033 -0.00118 -0.00055
Br3 0.00000 0.00020 -0.00049
Br4 0.00078 -0.00107 -0.00148
Br5 0.00793 -0.01804 -0.00968
Br6 0.00040 0.00028 -0.00113
Br7 0.00064 -0.00114 0.00079
Br8 0.00171 0.00113 -0.00127
Br9 -0.00020 0.00211 0.00035
Br10 -0.00081 0.00192 -0.00036
Br11 -0.00002 0.00047 0.00065
Br12 0.01400 -0.02517 0.00562
Br13 -0.00004 0.00038 -0.00015
Br14 -0.00089 0.00034 -0.00030
Br15 -0.00019 0.00178 -0.00318
Br16 0.01693 -0.03533 -0.03510
Br17 0.00543 -0.00870 0.00169
Br18 0.00020 -0.00039 -0.00064
Br19 -0.00099 0.00253 -0.00128
Br20 -0.05229 -0.03284 -0.00192
Br21 -0.00080 -0.00005 0.00029
Br22 -0.05922 -0.04767 0.00549
Br23 -0.00077 0.00265 -0.00120
Br24 0.00040 -0.00074 0.00025
Br25 -0.00169 0.00166 0.00174
Br26 -0.00009 0.00023 0.00042
Br27 0.00033 -0.00031 -0.00061
Br28 0.01909 -0.03427 0.02792
Np1 -0.00942 0.01601 0.00716
Np2 -0.00105 0.00095 -0.00033
Np3 0.06067 0.18868 0.00961
Np4 -0.00006 -0.00441 0.00498
Np5 0.00131 -0.00675 -0.00004

Np3 moved by 0.00016 0.00441 0.01433; energy -155672.467648
K1 0.00382 0.00361 0.00725
K2 0.00151 -0.00178 -0.00261
K3 0.00000 0.00035 0.00257
Br1 0.00524 -0.00059 0.00000
Br2 -0.00321 0.00111 -0.00033
Br3 -0.00173 0.00253 -0.00294
Br4 0.00075 -0.00167 -0.00520
Br5 -0.01789 0.02943 0.03576
Br6 0.00075 -0.00007 -0.00249
Br7 -0.00089 0.00122 -0.00240
Br8 -0.00029 -0.00118 0.00149
Br9 -0.00163 -0.00164 -0.00045
Br10 -0.00044 0.00155 -0.00019
Br11 -0.00089 -0.00104 -0.00118
Br12 0.01013 -0.01402 0.01734
Br13 0.00054 0.00068 0.00003
Br14 -0.00105 -0.00017 0.00220
Br15 -0.00048 -0.00013 0.00220
Br16 -0.02871 0.04975 0.06777
Br17 -0.00157 0.00379 0.00063
Br18 0.00087 0.00185 -0.00472
Br19 -0.00027 0.00110 -0.00048
Br20 0.01482 0.00817 0.00509
Br21 -0.00009 0.00098 -0.00069
Br22 0.00745 0.00724 0.00829
Br23 0.00001 -0.00221 -0.00065
Br24 -0.00029 0.00074 -0.00165
Br25 0.00117 -0.00167 0.00106
Br26 0.00028 -0.00044 -0.00031
Br27 -0.00012 0.00063 -0.00019
Br28 0.01851 -0.01993 0.03664
Np1 0.00412 -0.01085 0.02623
Np2 -0.00073 -0.00181 0.00712
Np3 -0.01145 -0.05817 -0.19366
Np4 0.00208 0.00078 0.00104
Np5 -0.00032 0.00189 -0.00257

Np3 moved by -0.00016 -0.00441 -0.01433; energy -155672.467649
K1 -0.00356 -0.00462 -0.00721
K2 -0.00121 0.00137 0.00212
K3 -0.00038 -0.00030 -0.00180
Br1 -0.00548 0.00209 0.00017
Br2 0.00544 -0.00083 0.00036
Br3 0.00195 -0.00226 0.00367
Br4 -0.00041 0.00169 0.00325
Br5 0.01608 -0.02560 -0.03156
Br6 -0.00068 0.00054 0.00294
Br7 0.00136 -0.00165 0.00231
Br8 0.00156 0.00025 -0.00158
Br9 -0.00046 0.00207 0.00061
Br10 0.00159 -0.00065 -0.00075
Br11 0.00066 0.00168 0.00219
Br12 -0.00775 0.01152 -0.01694
Br13 -0.00052 -0.00011 -0.00010
Br14 0.00020 -0.00030 -0.00229
Br15 0.00025 -0.00013 -0.00148
Br16 0.03137 -0.05283 -0.06984
Br17 0.00062 -0.00368 -0.00125
Br18 -0.00033 -0.00162 0.00332
Br19 0.00082 -0.00053 0.00002
Br20 -0.01563 -0.01069 -0.00571
Br21 -0.00132 -0.00092 0.00083
Br22 -0.00676 -0.00591 -0.00967
Br23 -0.00070 0.00237 0.00043
Br24 0.00000 -0.00152 0.00094
Br25 -0.00228 0.00076 -0.00016
Br26 0.00067 0.00100 0.00164
Br27 0.00086 -0.00049 0.00020
Br28 -0.01872 0.01984 -0.03696
Np1 -0.00870 0.01105 -0.02711
Np2 -0.00216 0.00201 -0.00834
Np3 0.01301 0.05887 0.19448
Np4 0.00000 -0.00135 -0.00170
Np5 0.00062 -0.00111 0.00496

Np4 moved by 0.01499 0.00056 -0.00004; energy -155672.467976
K1 -0.00229 0.00130 -0.00037
K2 0.00386 -0.00166 0.00130
K3 -0.00158 0.00077 0.00254
Br1 -0.00046 0.00093 0.00024
Br2 0.00128 0.00011 -0.00003
Br3 0.00025 0.00002 0.00057
Br4 -0.00015 0.00004 -0.00055
Br5 -0.00038 0.00101 0.00141
Br6 0.01631 -0.00404 -0.02832
Br7 0.00010 -0.00069 0.00001
Br8 0.00108 -0.00038 -0.00054
Br9 0.06149 0.03792 0.02211
Br10 0.00111 0.00051 0.00015
Br11 -0.00005 0.00060 0.00043
Br12 0.00114 -0.00116 0.00078
Br13 0.00012 0.00032 -0.00018
Br14 -0.00107 -0.00065 -0.00139
Br15 0.01179 -0.00521 -0.01527
Br16 -0.00005 -0.00066 0.00003
Br17 -0.00342 0.00449 -0.00257
Br18 -0.00027 0.00049 -0.00075
Br19 0.01742 -0.03059 0.00941
Br20 -0.00084 -0.00335 -0.00099
Br21 -0.00090 -0.00003 0.00001
Br22 0.00091 0.00030 -0.00090
Br23 0.01791 -0.02743 0.00898
Br24 0.00027 -0.00003 0.00135
Br25 -0.00074 -0.00040 0.00048
Br26 -0.00265 0.00504 0.00330
Br27 0.04093 0.01003 0.00482
Br28 0.00015 0.00015 -0.00054
Np1 -0.00209 0.00046 -0.00222
Np2 0.00079 -0.00040 0.00003
Np3 0.00250 0.00062 0.00063
Np4 -0.16114 0.01137 -0.00462
Np5 -0.00134 0.00021 0.00070

Np4 moved by -0.01499 -0.00056 0.00004; energy -155672.467953
K1 0.00258 -0.00216 0.00049
K2 -0.00354 0.00118 -0.00171
K3 0.00121 -0.00072 -0.00177
Br1 0.00013 0.00054 -0.00007
Br2 0.00103 0.00014 0.00007
Br3 -0.00001 0.00024 0.00018
Br4 0.00050 -0.00002 -0.00137
Br5 -0.00042 0.00115 0.00015
Br6 -0.01628 0.00452 0.02846
Br7 0.00038 0.00023 -0.00010
Br8 0.00022 -0.00053 0.00036
Br9 -0.05973 -0.03499 -0.02027
Br10 0.00005 0.00038 -0.00110
Br11 -0.00018 0.00004 0.00056
Br12 0.00102 -0.00096 -0.00056
Br13 -0.00010 0.00028 0.00012
Br14 0.00019 0.00023 0.00129
Br15 -0.01201 0.00494 0.01621
Br16 0.00039 0.00091 0.00159
Br17 0.00245 -0.00430 0.00193
Br18 0.00086 -0.00026 -0.00071
Br19 -0.01696 0.03074 -0.00964
Br20 0.00016 0.00100 0.00053
Br21 -0.00048 0.00009 0.00011
Br22 -0.00063 0.00074 -0.00048
Br23 -0.01852 0.02822 -0.00931
Br24 -0.00058 -0.00074 -0.00207
Br25 -0.00041 -0.00048 0.00040
Br26 0.00362 -0.00477 -0.00213
Br27 -0.04236 -0.01092 -0.00541
Br28 0.00022 -0.00103 0.00073
Np1 -0.00258 -0.00004 0.00091
Np2 -0.00366 0.00064 -0.00116
Np3 0.00028 -0.00132 -0.00099
Np4 0.16153 -0.01352 0.00298
Np5 0.00161 0.00052 0.00178

Np4 moved by 0.00387 0.01449 0.00043; energy -155672.467679
K1 0.00104 0.00631 0.00238
K2 -0.00077 -0.00325 -0.00419
K3 -0.00020 -0.00120 -0.00458
Br1 0.00014 0.00055 0.00008
Br2 0.00101 0.00026 0.00029
Br3 -0.00022 0.00085 -0.00026
Br4 0.00019 0.00067 -0.00041
Br5 -0.00037 0.00080 0.00045
Br6 -0.00212 0.00868 0.00491
Br7 0.00138 -0.00399 0.00163
Br8 0.00087 -0.00020 -0.00117
Br9 0.04777 0.04251 0.01842
Br10 0.00046 0.00051 -0.00076
Br11 -0.00078 -0.00114 0.00020
Br12 0.00108 -0.00117 -0.00041
Br13 0.00033 0.00031 -0.00085
Br14 -0.00133 0.00010 -0.00048
Br15 -0.00075 0.00668 0.00413
Br16 0.00141 -0.00215 -0.00163
Br17 0.00127 -0.00219 0.00007
Br18 0.00073 -0.00080 -0.00122
Br19 -0.02649 0.07359 -0.01842
Br20 -0.00102 -0.00012 0.00072
Br21 -0.00095 0.00030 0.00099
Br22 -0.00097 -0.00022 -0.00104
Br23 -0.02587 0.05386 -0.01295
Br24 -0.00015 -0.00017 0.00111
Br25 -0.00056 -0.00035 0.00059
Br26 -0.00270 0.00521 0.00278
Br27 0.03087 0.01042 0.00270
Br28 0.00202 -0.00372 0.00256
Np1 -0.00201 -0.00075 -0.00025
Np2 -0.00001 0.00637 0.00137
Np3 -0.00089 0.00456 -0.00024
Np4 -0.02219 -0.19995 0.00154
Np5 -0.00024 -0.00115 0.00196

Np4 moved by -0.00387 -0.01449 -0.00043; energy -155672.467682
K1 -0.00071 -0.00709 -0.00221
K2 0.00110 0.00282 0.00378
K3 -0.00019 0.00123 0.00529
Br1 -0.00046 0.00092 0.00010
Br2 0.00130 -0.00001 -0.00024
Br3 0.00045 -0.00059 0.00102
Br4 0.00015 -0.00065 -0.00150
Br5 -0.00042 0.00136 0.00110
Br6 0.00216 -0.00808 -0.00382
Br7 -0.00089 0.00350 -0.00170
Br8 0.00043 -0.00071 0.00101
Br9 -0.04714 -0.04101 -0.01717
Br10 0.00069 0.00039 -0.00019
Br11 0.00054 0.00177 0.00082
Br12 0.00107 -0.00094 0.00062
Br13 -0.00030 0.00029 0.00079
Br14 0.00048 -0.00055 0.00038
Br15 0.00059 -0.00703 -0.00389
Br16 -0.00106 0.00238 0.00321
Br17 -0.00226 0.00241 -0.00072
Br18 -0.00016 0.00103 -0.00019
Br19 0.02897 -0.07620 0.01929
Br20 0.00032 -0.00225 -0.00119
Br21 -0.00044 -0.00025 -0.00086
Br22 0.00127 0.00127 -0.00036
Br23 0.02377 -0.05144 0.01207
Br24 -0.00016 -0.00061 -0.00185
Br25 -0.00059 -0.00055 0.00030
Br26 0.00374 -0.00488 -0.00160
Br27 -0.03160 -0.01053 -0.00295
Br28 -0.00165 0.00287 -0.00241
Np1 -0.00265 0.00116 -0.00106
Np2 -0.00289 -0.00606 -0.00258
Np3 0.00370 -0.00528 -0.00005
Np4 0.02231 0.19940 -0.00372
Np5 0.00051 0.00189 0.00050

Np4 moved by 0.00016 0.00441 0.01433; energy -155672.467778
K1 -0.00034 0.00207 -0.00209
K2 -0.00003 -0.00244 -0.00070
K3 0.00267 -0.00580 0.00463
Br1 -0.00021 0.00064 -0.00042
Br2 0.00143 -0.00013 -0.00051
Br3 -0.00171 0.00190 -0.00332
Br4 0.00141 -0.00052 -0.00406
Br5 -0.00078 0.00151 -0.00325
Br6 -0.02887 0.01146 0.08590
Br7 0.00049 -0.00116 0.00060
Br8 0.00084 -0.00080 -0.00313
Br9 0.02921 0.02330 0.01837
Br10 0.00024 -0.00001 -0.00202
Br11 -0.00025 0.00072 0.00015
Br12 0.00093 -0.00079 -0.00406
Br13 0.00066 0.00107 -0.00133
Br14 -0.00120 0.00324 0.00059
Br15 -0.02017 0.01604 0.04117
Br16 -0.00007 0.00080 0.00161
Br17 0.00476 -0.01257 0.00468
Br18 -0.00014 -0.00021 0.00059
Br19 0.00095 0.00059 0.00644
Br20 0.00215 0.00513 0.00082
Br21 -0.00025 0.00088 0.00006
Br22 -0.00224 0.00068 -0.00085
Br23 -0.00182 0.00611 0.00623
Br24 -0.00168 -0.00199 -0.00069
Br25 -0.00026 -0.00040 -0.00070
Br26 -0.00157 0.00334 0.00192
Br27 0.01677 0.00367 0.00581
Br28 0.00108 -0.00099 0.00120
Np1 -0.00170 -0.00169 0.01051
Np2 -0.00063 0.00207 0.00079
Np3 -0.00243 -0.00334 0.00247
Np4 0.00004 -0.05362 -0.17669
Np5 0.00273 0.00123 0.00929

Np4 moved by -0.00016 -0.00441 -0.01433; energy -155672.467775
K1 0.00067 -0.00297 0.00217
K2 0.00032 0.00198 0.00021
K3 -0.00313 0.00598 -0.00395
Br1 -0.00006 0.00081 0.00062
Br2 0.00081 0.00039 0.00057
Br3 0.00197 -0.00165 0.00412
Br4 -0.00109 0.00053 0.00221
Br5 -0.00002 0.00064 0.00479
Br6 0.03146 -0.01167 -0.09138
Br7 -0.00002 0.00073 -0.00072
Br8 0.00045 -0.00009 0.00294
Br9 -0.03049 -0.02252 -0.01822
Br10 0.00086 0.00091 0.00106
Br11 0.00000 -0.00010 0.00084
Br12 0.00122 -0.00132 0.00425
Br13 -0.00064 -0.00048 0.00128
Br14 0.00030 -0.00356 -0.00051
Br15 0.01848 -0.01574 -0.03764
Br16 0.00041 -0.00051 0.00005
Br17 -0.00566 0.01264 -0.00509
Br18 0.00075 0.00041 -0.00204
Br19 -0.00059 0.00054 -0.00716
Br20 -0.00279 -0.00747 -0.00127
Br21 -0.00113 -0.00081 0.00004
Br22 0.00247 0.00034 -0.00053
Br23 0.00146 -0.00648 -0.00647
Br24 0.00134 0.00115 -0.00025
Br25 -0.00086 -0.00049 0.00158
Br26 0.00256 -0.00287 -0.00062
Br27 -0.01628 -0.00347 -0.00578
Br28 -0.00068 0.00009 -0.00100
Np1 -0.00296 0.00210 -0.01190
Np2 -0.00231 -0.00184 -0.00186
Np3 0.00523 0.00263 -0.00287
Np4 0.00031 0.05263 0.17932
Np5 -0.00240 -0.00050 -0.00677

Np5 moved by 0.01499 0.00056 -0.00004; energy -155672.467633
K1 0.00025 -0.00065 0.00009
K2 0.00128 -0.00144 -0.00490
K3 -0.00031 0.00006 0.00086
Br1 -0.00122 0.00305 -0.00006
Br2 0.00239 -0.00069 0.00033
Br3 -0.00046 0.00015 -0.00007
Br4 0.00030 -0.00056 -0.00134
Br5 -0.00021 0.00172 0.00128
Br6 0.00080 -0.00045 -0.00110
Br7 -0.00006 -0.00034 0.00007
Br8 0.02470 0.02316 -0.03364
Br9 -0.00095 0.00045 0.00009
Br10 0.08193 -0.05203 0.00033
Br11 -0.00071 -0.00011 -0.00022
Br12 0.00098 -0.00073 0.00082
Br13 0.01217 0.01701 -0.01418
Br14 -0.00218 -0.00009 0.00335
Br15 0.00140 -0.00179 0.00131
Br16 0.00024 0.00013 0.00073
Br17 0.00987 0.00975 0.01147
Br18 -0.00095 0.00093 -0.00048
Br19 0.00067 0.00022 -0.00073
Br20 -0.00003 0.00064 0.00027
Br21 -0.00123 -0.00342 -0.00183
Br22 0.00108 0.00008 -0.00077
Br23 -0.00025 0.00029 -0.00081
Br24 0.01469 0.01173 0.01247
Br25 0.06083 -0.04722 -0.00061
Br26 0.00001 0.00023 0.00108
Br27 0.00054 -0.00005 0.00008
Br28 -0.00008 -0.00048 0.00017
Np1 -0.00355 -0.00078 -0.00101
Np2 0.00422 0.00085 -0.00252
Np3 0.00072 -0.00115 -0.00038
Np4 -0.00041 -0.00042 0.00236
Np5 -0.20645 0.04195 0.02748

Np5 moved by -0.01499 -0.00056 0.00004; energy -155672.467620
K1 0.00008 -0.00029 0.00000
K2 -0.00098 0.00100 0.00429
K3 -0.00007 -0.00001 -0.00011
Br1 0.00108 -0.00151 0.00026
Br2 -0.00023 0.00104 -0.00030
Br3 0.00070 0.00010 0.00084
Br4 0.00004 0.00059 -0.00057
Br5 -0.00060 0.00045 0.00021
Br6 -0.00067 0.00090 0.00159
Br7 0.00053 -0.00006 -0.00020
Br8 -0.02315 -0.02333 0.03257
Br9 -0.00120 -0.00004 0.00012
Br10 -0.08549 0.05658 -0.00132
Br11 0.00044 0.00072 0.00119
Br12 0.00121 -0.00141 -0.00067
Br13 -0.01222 -0.01684 0.01443
Br14 0.00140 -0.00044 -0.00329
Br15 -0.00172 0.00151 -0.00059
Br16 0.00010 0.00016 0.00094
Br17 -0.01086 -0.00966 -0.01223
Br18 0.00157 -0.00071 -0.00096
Br19 -0.00011 0.00036 0.00035
Br20 -0.00061 -0.00298 -0.00072
Br21 -0.00016 0.00357 0.00202
Br22 -0.00083 0.00092 -0.00061
Br23 -0.00042 -0.00016 0.00058
Br24 -0.01491 -0.01240 -0.01308
Br25 -0.05916 0.04350 0.00145
Br26 0.00095 0.00036 0.00024
Br27 0.00025 0.00017 -0.00010
Br28 0.00047 -0.00041 0.00004
Np1 -0.00121 0.00116 -0.00020
Np2 -0.00724 -0.00056 0.00139
Np3 0.00210 0.00046 -0.00004
Np4 0.00252 -0.00014 -0.00312
Np5 0.20839 -0.04258 -0.02440

Np5 moved by 0.00387 0.01449 0.00043; energy -155672.467973
K1 0.00045 -0.00036 0.00024
K2 0.00007 -0.00311 0.00154
K3 -0.00036 0.00069 0.00069
Br1 -0.00359 0.00709 0.00052
Br2 0.00399 -0.00033 -0.00076
Br3 0.00011 -0.00046 0.00037
Br4 0.00056 -0.00111 -0.00161
Br5 0.00078 -0.00029 0.00233
Br6 0.00123 -0.00088 -0.00153
Br7 -0.00010 -0.00019 0.00022
Br8 0.02901 0.04230 -0.04683
Br9 -0.00113 0.00041 0.00003
Br10 -0.03222 0.02796 -0.00196
Br11 0.00017 0.00172 0.00225
Br12 0.00172 -0.00232 0.00116
Br13 0.01745 0.02907 -0.02309
Br14 -0.00411 0.00142 0.00450
Br15 0.00113 -0.00261 0.00409
Br16 0.00067 -0.00083 0.00004
Br17 0.01038 0.02144 0.01949
Br18 -0.00190 0.00183 -0.00065
Br19 0.00022 0.00112 -0.00183
Br20 -0.00350 -0.00206 -0.00019
Br21 -0.00210 -0.00417 -0.00166
Br22 0.00018 -0.00095 -0.00074
Br23 -0.00004 -0.00011 -0.00071
Br24 0.01551 0.01627 0.01838
Br25 -0.03268 0.02872 -0.00045
Br26 -0.00021 0.00033 0.00234
Br27 0.00083 -0.00008 -0.00020
Br28 0.00017 -0.00143 0.00011
Np1 -0.00549 0.00420 -0.00121
Np2 0.00549 -0.00251 -0.00541
Np3 0.00295 0.00607 -0.00089
Np4 0.00052 -0.00179 0.00196
Np5 -0.00615 -0.16504 0.02948

Np5 moved by -0.00387 -0.01449 -0.00043; energy -155672.467963
K1 -0.00012 -0.00059 -0.00013
K2 0.00026 0.00267 -0.00205
K3 -0.00003 -0.00065 0.00005
Br1 0.00340 -0.00557 -0.00031
Br2 -0.00181 0.00066 0.00079
Br3 0.00014 0.00071 0.00041
Br4 -0.00023 0.00115 -0.00028
Br5 -0.00159 0.00246 -0.00082
Br6 -0.00107 0.00137 0.00200
Br7 0.00056 -0.00023 -0.00034
Br8 -0.02641 -0.04191 0.04452
Br9 -0.00099 -0.00002 0.00022
Br10 0.03279 -0.02716 0.00099
Br11 -0.00042 -0.00107 -0.00130
Br12 0.00044 0.00020 -0.00101
Br13 -0.01818 -0.02945 0.02420
Br14 0.00333 -0.00192 -0.00437
Br15 -0.00145 0.00226 -0.00352
Br16 -0.00034 0.00111 0.00161
Br17 -0.01178 -0.02176 -0.02107
Br18 0.00244 -0.00161 -0.00079
Br19 0.00033 -0.00060 0.00136
Br20 0.00287 -0.00036 -0.00027
Br21 0.00063 0.00433 0.00193
Br22 0.00004 0.00194 -0.00063
Br23 -0.00060 0.00028 0.00054
Br24 -0.01513 -0.01636 -0.01831
Br25 0.03241 -0.02981 0.00135
Br26 0.00118 0.00024 -0.00100
Br27 -0.00006 0.00022 0.00014
Br28 0.00020 0.00053 0.00009
Np1 0.00077 -0.00383 -0.00007
Np2 -0.00845 0.00281 0.00421
Np3 -0.00008 -0.00673 0.00053
Np4 0.00150 0.00129 -0.00259
Np5 0.00543 0.16539 -0.02605

Np5 moved by 0.00016 0.00441 0.01433; energy -155672.468221
K1 0.00023 -0.00100 0.00155
K2 -0.00168 0.00149 0.00426
K3 -0.00003 -0.00028 0.00191
Br1 -0.00375 0.00804 0.00069
Br2 0.00496 -0.00021 -0.00065
Br3 0.00012 -0.00100 0.00050
Br4 0.00043 0.00051 -0.00052
Br5 0.00014 0.00053 0.00459
Br6 0.00097 -0.00041 -0.00278
Br7 -0.00047 0.00065 -0.00117
Br8 -0.02159 -0.02523 0.03714
Br9 -0.00040 -0.00022 -0.00060
Br10 -0.01287 0.01009 0.00138
Br11 -0.00060 0.00004 -0.00069
Br12 0.00128 -0.00157 0.00394
Br13 -0.01009 -0.01705 0.01467
Br14 0.00060 -0.00101 0.00818
Br15 0.00345 -0.00407 0.00184
Br16 0.00031 0.00010 0.00051
Br17 0.01227 0.02673 0.03257
Br18 0.00068 0.00056 -0.00225
Br19 -0.00013 0.00060 -0.00220
Br20 -0.00335 -0.00157 0.00032
Br21 -0.00031 0.00371 0.00208
Br22 0.00164 0.00069 -0.00040
Br23 -0.00034 0.00062 -0.00198
Br24 0.01600 0.01486 0.01450
Br25 -0.01640 0.01057 0.00616
Br26 -0.00003 -0.00084 -0.00092
Br27 -0.00129 0.00041 -0.00040
Br28 0.00005 -0.00172 -0.00035
Np1 -0.00526 0.00092 -0.00620
Np2 -0.00270 0.00070 0.00600
Np3 0.00222 0.00292 -0.00449
Np4 0.00046 -0.00014 0.00789
Np5 0.03551 -0.02843 -0.12508

Np5 moved by -0.00016 -0.00441 -0.01433; energy -155672.468175
K1 0.00009 0.00007 -0.00146
K2 0.00207 -0.00197 -0.00486
K3 -0.00036 0.00033 -0.00116
Br1 0.00354 -0.00648 -0.00049
Br2 -0.00272 0.00054 0.00067
Br3 0.00012 0.00127 0.00026
Br4 -0.00009 -0.00049 -0.00138
Br5 -0.00095 0.00166 -0.00312
Br6 -0.00085 0.00085 0.00331
Br7 0.00097 -0.00105 0.00106
Br8 0.02365 0.02528 -0.03787
Br9 -0.00171 0.00065 0.00084
Br10 0.01442 -0.00953 -0.00250
Br11 0.00035 0.00056 0.00170
Br12 0.00087 -0.00056 -0.00381
Br13 0.00988 0.01719 -0.01468
Br14 -0.00139 0.00047 -0.00811
Br15 -0.00379 0.00389 -0.00126
Br16 0.00002 0.00017 0.00115
Br17 -0.01437 -0.02823 -0.03529
Br18 -0.00004 -0.00034 0.00086
Br19 0.00069 -0.00003 0.00184
Br20 0.00273 -0.00083 -0.00079
Br21 -0.00108 -0.00360 -0.00197
Br22 -0.00140 0.00032 -0.00098
Br23 -0.00033 -0.00049 0.00174
Br24 -0.01525 -0.01443 -0.01413
Br25 0.01506 -0.01120 -0.00513
Br26 0.00100 0.00145 0.00226
Br27 0.00209 -0.00030 0.00037
Br28 0.00032 0.00084 0.00055
Np1 0.00053 -0.00054 0.00497
Np2 -0.00035 -0.00040 -0.00723
Np3 0.00062 -0.00364 0.00415
Np4 0.00158 -0.00044 -0.00865
Np5 -0.03594 0.02900 0.12913
```

The force constants are Φ(iα, jβ) = −ΔF(jβ)/Δu(iα), with the forces at rest taken off. In the first cell the force on K1 changes by -0.01432 eV/Å along its shift, so its spring that way is 0.01432/0.015 = 0.954 eV/Å² from this one sense. The two senses are averaged, and symmetry supplies the other atoms.

An exact Φ is symmetric, and each row sums to zero over the atoms, since moving the whole crystal costs nothing. The raw one is asymmetric by 0.00055 eV/Å² in root mean square and 0.0037 at most, and its sums miss zero by up to 0.0011. Both faults were taken out. That repair, weighted by the masses and applied to a mode's eigenvector, measures the mode's noise, which is taken as no less than the root-mean-square asymmetry divided by the mode's mean mass, weighted by the squared displacements. For the lowest mode its size is 2.66e-05 eV/Å²/amu, which is worth 521.47 × √2.66e-05 = 2.7 cm⁻¹. A mode whose frequency is under its own noise can't be told from zero.

Each site's own block of Φ gives the springs that hold it when all other atoms stand still, and the frequencies at which it would rattle alone:

| Site | Atoms | Principal springs (eV/Å²) | Lone frequencies (cm⁻¹) |
| --- | --- | --- | --- |
| K1 | 1 | 0.73 0.99 2.19 | 71 83 123 |
| K2 | 1 | 0.75 1.08 1.49 | 72 87 102 |
| K3 | 1 | 0.56 1.63 2.90 | 63 106 142 |
| Br1 | 1 | 0.87 1.10 5.47 | 54 61 136 |
| Br2 | 1 | 1.29 1.91 6.10 | 66 81 144 |
| Br3 | 1 | 0.96 1.56 9.09 | 57 73 176 |
| Br4 | 1 | 0.93 1.18 8.99 | 56 63 175 |
| Br5 | 1 | 1.31 4.86 6.05 | 67 129 143 |
| Br6 | 1 | 0.76 1.98 8.29 | 51 82 168 |
| Br7 | 1 | 0.74 1.21 8.27 | 50 64 168 |
| Br8 | 1 | 1.11 1.31 8.56 | 62 67 171 |
| Br9 | 1 | 0.91 1.13 7.83 | 56 62 163 |
| Br10 | 1 | 0.73 1.04 10.59 | 50 59 190 |
| Br11 | 1 | 0.52 1.56 8.92 | 42 73 174 |
| Br12 | 1 | 1.21 5.15 7.01 | 64 132 154 |
| Br13 | 1 | 0.80 2.95 5.17 | 52 100 133 |
| Br14 | 1 | 1.07 1.86 4.80 | 60 80 128 |
| Br15 | 1 | 1.31 1.72 4.88 | 67 77 129 |
| Br16 | 1 | 0.75 1.12 8.51 | 50 62 170 |
| Br17 | 1 | 1.25 1.72 4.78 | 65 77 127 |
| Br18 | 1 | 0.67 1.25 8.50 | 48 65 170 |
| Br19 | 1 | 1.22 1.97 8.66 | 64 82 172 |
| Br20 | 1 | 0.90 1.40 6.89 | 55 69 153 |
| Br21 | 1 | 0.70 2.54 5.48 | 49 93 137 |
| Br22 | 1 | 1.16 1.73 8.10 | 63 77 166 |
| Br23 | 1 | 1.14 2.24 6.83 | 62 87 152 |
| Br24 | 1 | 1.19 1.61 4.01 | 64 74 117 |
| Br25 | 1 | 0.78 0.96 8.86 | 52 57 174 |
| Br26 | 1 | 0.49 2.24 5.80 | 41 87 140 |
| Br27 | 1 | 0.63 2.49 4.67 | 46 92 126 |
| Br28 | 1 | 0.95 1.20 8.08 | 57 64 166 |
| Np1 | 1 | 8.70 12.84 15.12 | 100 121 132 |
| Np2 | 1 | 12.12 12.23 13.29 | 118 118 123 |
| Np3 | 1 | 11.67 13.08 13.85 | 116 123 126 |
| Np4 | 1 | 10.33 12.39 14.87 | 109 119 131 |
| Np5 | 1 | 7.19 11.99 16.53 | 91 117 138 |

### The modes

Where an element has no stable isotope, one isotope's mass is used: Np-237. Dividing Φ by the square roots of the two masses gives the dynamical matrix, whose eigenvalues are the squared frequencies. Three are the crystal's rigid translations, which leaves 105 optical modes. The matrix was first split by the point group's representations, so that each mode has a label however close two frequencies lie. By symmetry the optical modes are 105A, allowed in both Raman and infrared spectra.

For the highest mode the eigenvalue is 0.1774 eV/Å²/amu, and 521.47 × √0.1774 = 219.7 cm⁻¹. These are transverse frequencies, without the field of a long polar wave. The number of atoms that take part is the inverse of the sum of the squares of their shares of the kinetic energy.

| Mode | cm⁻¹ | THz | Symmetry | Allowed in | Atoms taking part | Kinetic energy and motion |
| --- | --- | --- | --- | --- | --- | --- |
| 1 | 10.8 | 0.32 | A | Raman and infrared | 21.6 | Br 80% |
| 2 | 16.1 | 0.48 | A | Raman and infrared | 17.8 | Br 69%, Np 25% |
| 3 | 17.6 | 0.53 | A | Raman and infrared | 17.8 | Br 62%, Np 37% |
| 4 | 18.5 | 0.56 | A | Raman and infrared | 20.1 | Br 64%, Np 31%; shifts NpBr₆ groups |
| 5 | 20.2 | 0.61 | A | Raman and infrared | 18.7 | Br 64%, Np 29%; shifts NpBr₆ groups |
| 6 | 22.8 | 0.68 | A | Raman and infrared | 13.7 | Br 73%, Np 24% |
| 7 | 23.6 | 0.71 | A | Raman and infrared | 18.4 | Br 68%, Np 27% |
| 8 | 24.6 | 0.74 | A | Raman and infrared | 23.4 | Br 67%, Np 25% |
| 9 | 25.3 | 0.76 | A | Raman and infrared | 22.8 | Br 68%, Np 26% |
| 10 | 27.2 | 0.82 | A | Raman and infrared | 15.1 | Br 87% |
| 11 | 28.4 | 0.85 | A | Raman and infrared | 12.0 | Br 86% |
| 12 | 30.4 | 0.91 | A | Raman and infrared | 17.8 | Br 81% |
| 13 | 32.1 | 0.96 | A | Raman and infrared | 9.9 | Br 89%; turns NpBr₆ groups |
| 14 | 33.2 | 0.99 | A | Raman and infrared | 23.1 | Br 72%, Np 20% |
| 15 | 34.2 | 1.03 | A | Raman and infrared | 24.4 | Br 72%, K 15% |
| 16 | 35.6 | 1.07 | A | Raman and infrared | 18.9 | Br 75%, Np 21% |
| 17 | 36.6 | 1.10 | A | Raman and infrared | 19.0 | Br 79%, Np 16% |
| 18 | 38.4 | 1.15 | A | Raman and infrared | 19.5 | Br 73%, Np 23% |
| 19 | 39.4 | 1.18 | A | Raman and infrared | 26.5 | Br 78%, Np 17% |
| 20 | 40.1 | 1.20 | A | Raman and infrared | 15.5 | Br 87% |
| 21 | 41.2 | 1.24 | A | Raman and infrared | 22.0 | Br 76%, Np 18% |
| 22 | 43.1 | 1.29 | A | Raman and infrared | 19.9 | Br 85% |
| 23 | 44.0 | 1.32 | A | Raman and infrared | 21.9 | Br 82% |
| 24 | 45.4 | 1.36 | A | Raman and infrared | 14.7 | Br 85% |
| 25 | 45.9 | 1.38 | A | Raman and infrared | 18.0 | Br 87% |
| 26 | 48.0 | 1.44 | A | Raman and infrared | 18.4 | Br 89% |
| 27 | 49.7 | 1.49 | A | Raman and infrared | 11.4 | Br 84% |
| 28 | 50.9 | 1.53 | A | Raman and infrared | 16.5 | Br 88% |
| 29 | 52.0 | 1.56 | A | Raman and infrared | 17.8 | Br 85%; bends NpBr₆ groups |
| 30 | 52.7 | 1.58 | A | Raman and infrared | 20.6 | Br 89%; bends NpBr₆ groups |
| 31 | 53.1 | 1.59 | A | Raman and infrared | 22.0 | Br 81%, Np 17% |
| 32 | 53.6 | 1.61 | A | Raman and infrared | 19.7 | Br 86%; bends NpBr₆ groups |
| 33 | 54.5 | 1.63 | A | Raman and infrared | 13.8 | Br 91% |
| 34 | 55.0 | 1.65 | A | Raman and infrared | 11.7 | Br 86% |
| 35 | 56.1 | 1.68 | A | Raman and infrared | 22.5 | Br 83%; bends NpBr₆ groups |
| 36 | 56.3 | 1.69 | A | Raman and infrared | 12.9 | Br 85% |
| 37 | 57.6 | 1.73 | A | Raman and infrared | 19.0 | Br 82%; bends NpBr₆ groups |
| 38 | 58.2 | 1.75 | A | Raman and infrared | 15.2 | Br 86%; bends Np₂Br₁₀ groups |
| 39 | 59.0 | 1.77 | A | Raman and infrared | 16.5 | Br 91%; bends NpBr₆ groups |
| 40 | 60.0 | 1.80 | A | Raman and infrared | 14.8 | Br 91%; bends Np₂Br₁₀ groups |
| 41 | 60.4 | 1.81 | A | Raman and infrared | 14.4 | Br 90% |
| 42 | 62.5 | 1.87 | A | Raman and infrared | 11.4 | Br 89% |
| 43 | 64.3 | 1.93 | A | Raman and infrared | 20.7 | Br 84%; bends NpBr₆ groups |
| 44 | 65.6 | 1.97 | A | Raman and infrared | 21.3 | Br 72%, Np 16% |
| 45 | 66.7 | 2.00 | A | Raman and infrared | 12.6 | Br 86%; bends NpBr₆ groups |
| 46 | 67.3 | 2.02 | A | Raman and infrared | 8.5 | Br 89% |
| 47 | 68.3 | 2.05 | A | Raman and infrared | 16.6 | Br 84%; bends NpBr₆ groups |
| 48 | 69.0 | 2.07 | A | Raman and infrared | 18.4 | Br 72%, K 18%; bends NpBr₆ groups |
| 49 | 70.9 | 2.13 | A | Raman and infrared | 21.5 | Br 76% |
| 50 | 71.3 | 2.14 | A | Raman and infrared | 14.3 | Br 82%; bends NpBr₆ groups |
| 51 | 72.1 | 2.16 | A | Raman and infrared | 15.4 | Br 75%; bends NpBr₆ groups |
| 52 | 72.7 | 2.18 | A | Raman and infrared | 17.3 | Br 85%; bends Np₂Br₁₀ groups |
| 53 | 74.4 | 2.23 | A | Raman and infrared | 15.1 | Br 77%, K 18% |
| 54 | 75.6 | 2.27 | A | Raman and infrared | 11.8 | Br 87%; bends Np₂Br₁₀ groups |
| 55 | 76.0 | 2.28 | A | Raman and infrared | 19.7 | Br 80%; bends NpBr₆ groups |
| 56 | 76.2 | 2.28 | A | Raman and infrared | 19.0 | Br 85%; bends NpBr₆ groups |
| 57 | 78.9 | 2.36 | A | Raman and infrared | 15.2 | Br 89% |
| 58 | 79.1 | 2.37 | A | Raman and infrared | 16.7 | Br 80% |
| 59 | 81.2 | 2.43 | A | Raman and infrared | 12.8 | Br 70%, K 22% |
| 60 | 83.0 | 2.49 | A | Raman and infrared | 14.8 | Br 83% |
| 61 | 84.0 | 2.52 | A | Raman and infrared | 9.8 | Br 70%, K 22% |
| 62 | 84.1 | 2.52 | A | Raman and infrared | 12.4 | Br 86% |
| 63 | 86.4 | 2.59 | A | Raman and infrared | 13.1 | Br 75%, K 20% |
| 64 | 89.1 | 2.67 | A | Raman and infrared | 13.0 | Br 72%; bends Np₂Br₁₀ groups |
| 65 | 90.7 | 2.72 | A | Raman and infrared | 6.2 | Br 67%, K 31% |
| 66 | 94.4 | 2.83 | A | Raman and infrared | 4.1 | K 49%, Br 45% |
| 67 | 97.2 | 2.92 | A | Raman and infrared | 7.4 | Br 77%, K 23%; bends NpBr₆ groups |
| 68 | 98.0 | 2.94 | A | Raman and infrared | 4.4 | Br 55%, K 43% |
| 69 | 99.7 | 2.99 | A | Raman and infrared | 3.3 | Br 95%; bends NpBr₆ groups |
| 70 | 115.8 | 3.47 | A | Raman and infrared | 4.4 | Br 79%, K 19% |
| 71 | 116.5 | 3.49 | A | Raman and infrared | 3.9 | K 57%, Br 42% |
| 72 | 120.7 | 3.62 | A | Raman and infrared | 4.8 | Br 51%, K 46% |
| 73 | 123.5 | 3.70 | A | Raman and infrared | 3.6 | Br 85%; stretches Np–Br out of phase |
| 74 | 124.1 | 3.72 | A | Raman and infrared | 3.9 | Br 91% |
| 75 | 127.2 | 3.81 | A | Raman and infrared | 2.7 | Br 93%; stretches Np–Br out of phase |
| 76 | 129.1 | 3.87 | A | Raman and infrared | 2.0 | K 69%, Br 30% |
| 77 | 132.4 | 3.97 | A | Raman and infrared | 4.5 | Br 92%; stretches Np–Br out of phase |
| 78 | 137.5 | 4.12 | A | Raman and infrared | 12.8 | Br 86%; stretches Np–Br |
| 79 | 138.2 | 4.14 | A | Raman and infrared | 4.7 | Br 92%; stretches Np–Br out of phase |
| 80 | 140.5 | 4.21 | A | Raman and infrared | 7.2 | Br 88%; stretches Np–Br out of phase |
| 81 | 141.4 | 4.24 | A | Raman and infrared | 6.7 | Br 88%; stretches Np–Br out of phase |
| 82 | 142.1 | 4.26 | A | Raman and infrared | 5.5 | Br 80%, Np 19%; stretches Np–Br out of phase |
| 83 | 145.8 | 4.37 | A | Raman and infrared | 3.0 | Br 89%; stretches Np–Br out of phase |
| 84 | 148.2 | 4.44 | A | Raman and infrared | 5.4 | Br 94%; stretches Np–Br |
| 85 | 150.7 | 4.52 | A | Raman and infrared | 7.2 | Br 82%; stretches Np–Br |
| 86 | 152.0 | 4.56 | A | Raman and infrared | 3.4 | K 51%, Br 45% |
| 87 | 162.5 | 4.87 | A | Raman and infrared | 5.2 | Br 66%, Np 26%; stretches Np–Br out of phase |
| 88 | 164.2 | 4.92 | A | Raman and infrared | 6.6 | Br 79%, Np 18%; stretches Np–Br |
| 89 | 168.6 | 5.05 | A | Raman and infrared | 5.1 | Br 84%, Np 15%; stretches Np–Br |
| 90 | 172.1 | 5.16 | A | Raman and infrared | 4.8 | Br 88%; stretches Np–Br |
| 91 | 173.6 | 5.20 | A | Raman and infrared | 4.6 | Br 81%, Np 17%; stretches Np–Br |
| 92 | 184.6 | 5.53 | A | Raman and infrared | 4.7 | Br 74%, Np 26%; stretches Np–Br out of phase |
| 93 | 186.8 | 5.60 | A | Raman and infrared | 8.8 | Br 79%, Np 21%; stretches Np–Br out of phase |
| 94 | 188.4 | 5.65 | A | Raman and infrared | 7.9 | Br 76%, Np 24%; stretches Np–Br out of phase |
| 95 | 189.5 | 5.68 | A | Raman and infrared | 6.5 | Br 69%, Np 31%; stretches Np–Br out of phase |
| 96 | 191.1 | 5.73 | A | Raman and infrared | 5.2 | Br 68%, Np 32%; stretches Np–Br out of phase |
| 97 | 193.1 | 5.79 | A | Raman and infrared | 4.3 | Br 76%, Np 24%; stretches Np–Br |
| 98 | 195.2 | 5.85 | A | Raman and infrared | 7.7 | Br 78%, Np 22%; stretches Np–Br |
| 99 | 196.9 | 5.90 | A | Raman and infrared | 10.4 | Br 79%, Np 21%; stretches Np–Br |
| 100 | 198.1 | 5.94 | A | Raman and infrared | 8.6 | Br 77%, Np 23%; stretches Np–Br |
| 101 | 201.0 | 6.03 | A | Raman and infrared | 11.3 | Br 75%, Np 25%; stretches Np–Br |
| 102 | 202.8 | 6.08 | A | Raman and infrared | 12.4 | Br 66%, Np 33%; stretches Np–Br out of phase |
| 103 | 203.8 | 6.11 | A | Raman and infrared | 7.0 | Br 67%, Np 33%; stretches Np–Br out of phase |
| 104 | 209.7 | 6.29 | A | Raman and infrared | 5.3 | Br 69%, Np 31%; stretches Np–Br |
| 105 | 219.7 | 6.59 | A | Raman and infrared | 2.5 | Br 68%, Np 32%; stretches Np–Br out of phase |

The force constants give a real mode at 10.8 cm⁻¹ (A), and freezing it in gives 10.8 cm⁻¹ at the usual settings, 5.7i cm⁻¹ on the finer k-mesh and 10.8 cm⁻¹ at the higher cutoff.

Its tests and its noise come to 16.5 cm⁻¹ in quadrature, which is at least the size of its frequency, so it has no error bar.

As it comes out both real and imaginary, these runs don't settle whether the structure is stable along it.

With a gap of only 0.30 eV on the 5×3×3 k-mesh, the forces can be sensitive to how the levels near the Fermi energy are sampled, which may be why the mesh matters so much.

The eigenvectors of the lowest and highest modes follow, weighted by mass and of unit length, with one partner of any degenerate set:

| Atom | 11 cm⁻¹ (A) | 16 cm⁻¹ (A) | 18 cm⁻¹ (A) | 210 cm⁻¹ (A) | 220 cm⁻¹ (A) |
| --- | --- | --- | --- | --- | --- |
| K1 | 0.164 0.009 -0.070 | -0.062 -0.076 0.016 | -0.027 -0.079 0.051 | -0.004 0.000 0.023 | -0.001 -0.003 0.008 |
| K2 | 0.059 0.034 -0.015 | -0.032 0.185 -0.039 | 0.015 -0.021 -0.009 | -0.002 -0.007 0.015 | 0.002 0.010 -0.021 |
| K3 | -0.177 -0.079 0.048 | 0.067 -0.045 -0.064 | 0.021 -0.028 0.011 | 0.015 0.024 -0.004 | 0.002 -0.007 0.005 |
| Br1 | -0.124 -0.100 -0.022 | 0.065 -0.148 -0.013 | -0.141 0.187 0.098 | -0.056 -0.013 0.004 | 0.006 -0.003 0.000 |
| Br2 | -0.190 0.000 0.086 | -0.012 -0.071 -0.062 | -0.094 0.129 0.029 | 0.075 0.028 0.001 | 0.004 0.004 0.002 |
| Br3 | -0.145 -0.047 0.060 | 0.082 -0.098 -0.045 | -0.142 0.136 0.076 | 0.209 -0.329 0.332 | -0.002 0.003 0.002 |
| Br4 | -0.202 -0.049 -0.006 | 0.067 -0.120 0.020 | -0.060 0.177 0.043 | -0.147 0.291 0.363 | -0.027 0.056 0.067 |
| Br5 | -0.148 -0.072 0.015 | -0.058 -0.014 0.112 | -0.076 0.079 -0.013 | 0.044 -0.067 0.007 | -0.018 0.028 0.000 |
| Br6 | -0.020 0.003 -0.016 | -0.021 -0.095 -0.009 | 0.015 -0.103 -0.065 | 0.035 -0.005 -0.115 | 0.003 0.001 -0.012 |
| Br7 | 0.223 0.166 -0.087 | 0.071 -0.111 0.085 | -0.040 -0.147 0.047 | 0.052 -0.060 0.016 | 0.005 -0.007 -0.001 |
| Br8 | -0.027 0.003 -0.068 | -0.127 0.139 -0.009 | 0.106 0.087 -0.116 | -0.022 -0.030 0.038 | -0.065 -0.078 0.071 |
| Br9 | 0.113 0.012 -0.055 | -0.009 0.001 -0.085 | 0.063 -0.141 -0.082 | 0.002 0.005 -0.004 | -0.003 -0.003 -0.003 |
| Br10 | -0.050 -0.119 -0.154 | -0.048 -0.038 0.048 | 0.098 0.164 -0.033 | -0.033 0.020 0.002 | 0.602 -0.434 0.014 |
| Br11 | 0.065 -0.115 0.136 | 0.173 -0.056 -0.033 | -0.023 -0.063 -0.040 | -0.029 -0.065 -0.045 | -0.021 -0.035 -0.034 |
| Br12 | -0.056 -0.040 0.036 | -0.099 0.004 -0.128 | -0.084 0.055 0.130 | -0.052 0.088 0.062 | -0.067 0.116 0.021 |
| Br13 | 0.166 0.016 0.095 | 0.132 -0.045 0.017 | 0.095 0.102 -0.126 | -0.005 -0.016 0.010 | -0.004 0.005 -0.010 |
| Br14 | -0.131 -0.124 -0.005 | 0.125 -0.082 0.065 | 0.049 -0.086 -0.005 | 0.012 -0.002 -0.006 | 0.005 -0.009 0.010 |
| Br15 | 0.103 -0.014 -0.014 | 0.005 0.113 -0.060 | 0.062 -0.044 -0.049 | 0.012 -0.001 -0.034 | 0.004 -0.002 -0.009 |
| Br16 | 0.084 0.068 0.047 | -0.184 0.213 -0.055 | -0.046 -0.081 0.079 | 0.088 -0.131 -0.178 | -0.008 0.013 0.010 |
| Br17 | 0.133 -0.167 0.001 | 0.045 -0.017 0.013 | 0.057 0.099 -0.007 | 0.014 -0.005 0.012 | 0.001 0.016 0.018 |
| Br18 | 0.144 0.041 0.047 | 0.067 -0.015 -0.012 | -0.025 -0.144 -0.047 | 0.000 -0.006 0.003 | 0.010 0.000 -0.012 |
| Br19 | 0.063 0.015 -0.014 | -0.022 0.020 0.025 | 0.049 -0.129 -0.018 | -0.023 0.053 -0.020 | 0.008 -0.016 0.007 |
| Br20 | 0.024 0.006 0.188 | -0.133 0.143 0.109 | -0.042 -0.026 0.032 | 0.053 0.046 -0.001 | 0.037 0.023 0.002 |
| Br21 | -0.226 0.095 -0.218 | 0.142 -0.059 0.047 | 0.004 -0.055 0.004 | -0.003 -0.002 0.011 | 0.004 0.006 -0.002 |
| Br22 | -0.030 0.002 -0.081 | -0.198 0.176 0.009 | -0.043 -0.001 0.074 | -0.061 -0.037 -0.007 | 0.029 0.024 -0.005 |
| Br23 | 0.125 0.079 0.033 | -0.030 -0.005 -0.116 | 0.034 -0.130 0.017 | -0.024 0.042 -0.018 | 0.000 -0.001 -0.002 |
| Br24 | -0.126 0.065 -0.030 | 0.028 -0.023 0.034 | 0.008 0.141 0.007 | 0.001 -0.004 -0.002 | -0.006 -0.003 -0.017 |
| Br25 | 0.138 0.132 0.090 | 0.119 0.167 -0.057 | 0.068 0.127 -0.038 | -0.094 0.078 0.000 | 0.211 -0.173 0.008 |
| Br26 | 0.002 0.120 -0.110 | 0.080 -0.074 0.064 | 0.040 -0.178 0.044 | 0.000 0.003 0.000 | -0.003 -0.006 -0.008 |
| Br27 | 0.030 0.081 0.010 | -0.013 -0.063 -0.023 | 0.049 -0.142 -0.016 | -0.006 -0.004 -0.004 | -0.003 0.000 0.001 |
| Br28 | 0.062 0.029 0.035 | -0.152 0.203 0.111 | -0.033 -0.041 0.009 | -0.086 0.110 -0.128 | -0.021 0.030 -0.028 |
| Np1 | -0.234 -0.096 0.059 | 0.073 -0.162 -0.023 | -0.207 0.243 0.106 | -0.058 0.013 -0.481 | 0.027 -0.064 -0.067 |
| Np2 | 0.096 0.064 -0.042 | 0.234 -0.153 0.045 | 0.028 -0.210 -0.024 | -0.010 0.066 0.006 | 0.002 0.028 0.028 |
| Np3 | -0.016 -0.013 0.085 | -0.278 0.223 0.051 | -0.065 -0.020 0.067 | 0.009 0.003 0.217 | -0.002 -0.075 0.024 |
| Np4 | 0.108 0.053 0.021 | -0.076 0.004 -0.039 | 0.096 -0.241 -0.091 | -0.001 -0.042 0.105 | -0.005 0.013 0.008 |
| Np5 | 0.028 -0.044 -0.106 | 0.002 0.036 -0.027 | 0.174 0.296 -0.100 | 0.084 -0.040 -0.035 | -0.417 0.356 -0.041 |

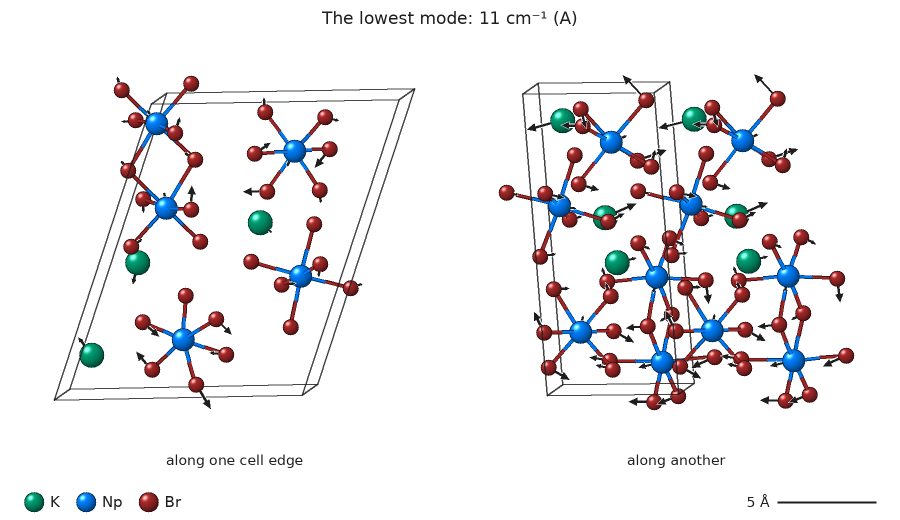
The lowest mode of polymorph S101 of K3Np5Br28, at 11 cm⁻¹ (A). Its kinetic energy and motion: Br 80%. The arrows give the atoms' displacements, much enlarged and seen along two edges of the cell. Those under 15% of the largest are left out.

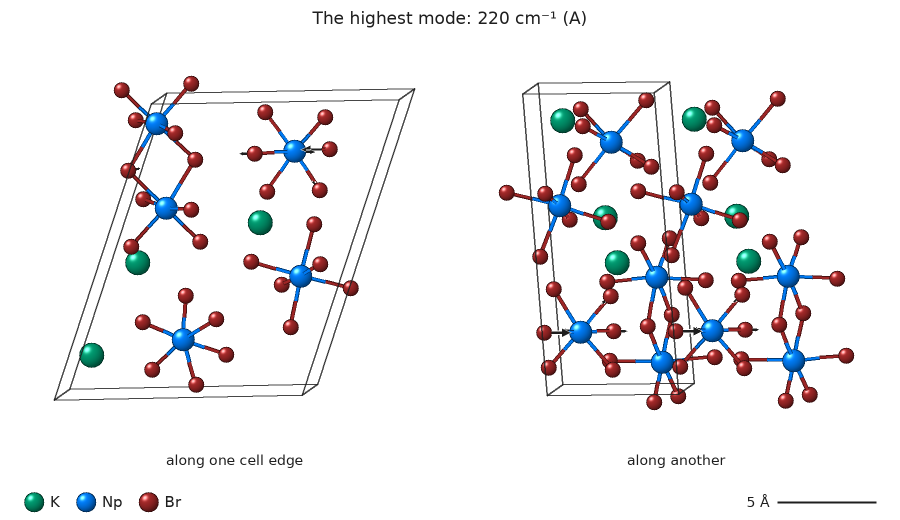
The highest mode of polymorph S101 of K3Np5Br28, at 220 cm⁻¹ (A). Its kinetic energy and motion: Br 68%, Np 32%; stretches Np–Br out of phase. The arrows give the atoms' displacements, much enlarged and seen along two edges of the cell. Those under 15% of the largest are left out.

### Convergence and error bars

To test the settings, a mode was frozen in, by 0.03 Å for the atom that moves most, in both senses. The table has its normal coordinate Q in Å √amu, and the returned forces projected on it, in eV/(Å √amu). The frequency is 521.47 times the root of (F₋ − F₊)/2Q.

| Mode | k-mesh | Cutoff (eV) | Q | F₊ | F₋ | cm⁻¹ |
| --- | --- | --- | --- | --- | --- | --- |
| 11 cm⁻¹ (A) | 5×3×3 | 500 | 0.81643 | -0.000328 | 0.000376 | 10.83 |
| 11 cm⁻¹ (A) | 8×5×4 | 500 | 0.81643 | 0.000574 | 0.000381 | 5.67i |
| 11 cm⁻¹ (A) | 5×3×3 | 650 | 0.81643 | -0.000315 | 0.000385 | 10.80 |
| 220 cm⁻¹ (A) | 5×3×3 | 500 | 0.36132 | -0.060566 | 0.068046 | 219.99 |
| 220 cm⁻¹ (A) | 8×5×4 | 500 | 0.36132 | -0.060565 | 0.068045 | 219.99 |
| 220 cm⁻¹ (A) | 5×3×3 | 650 | 0.36132 | -0.060566 | 0.067989 | 219.94 |

So the mode at 11 cm⁻¹ (A) moves by 16.50 for the finer mesh, 0.03 for the higher cutoff, 0.07 for freezing the mode in place of single atoms and 0.33 for the noise in the force constants, and it gets no error bar, because these changes, added in quadrature to those from the size of the displacement and from the noise, come to at least the size of the frequency itself.

So the mode at 220 cm⁻¹ (A) moves by 0.00 for the finer mesh, 0.05 for the higher cutoff, 0.34 for freezing the mode in place of single atoms and 0.02 for the noise in the force constants, which add in quadrature to ±0.4 cm⁻¹.

The error bars are numerical, and rounded up. They leave out the functional's own error, which is usually the larger, and all effects of temperature.

### Against the learned potential

The search kept no frequencies for this cell, so they can't be compared.

```
Our DFT code, r²SCAN+rVV10+U with spin, the search for a lower electronic state: 36 atoms (P1 at rest), 3×2×1 k-points, 500 eV, 7.3 min on one NVIDIA H100 GPU
Our DFT code, r²SCAN+rVV10+U with spin, a relaxation of the cell and the atoms: 36 atoms (P1 at rest), 5×3×3 k-points, 500 eV, 107.9 min on one NVIDIA H100 GPU
Our DFT code, r²SCAN+rVV10+U with spin, the forces and stress at rest: 36 atoms (P1 at rest), 5×3×3 k-points, 500 eV, 63 s on one NVIDIA H100 GPU
Our DFT code, r²SCAN+rVV10+U with spin, the forces of a displaced cell: 36 atoms (P1 at rest), 5×3×3 k-points, 500 eV, 60 s (median of 216 runs) on one NVIDIA H100 GPU
Our DFT code, r²SCAN+rVV10+U with spin, the forces of a frozen mode: 36 atoms (P1 at rest), 5×3×3 k-points, 500 eV, 67 s (median of 4 runs) on one NVIDIA H100 GPU
Our DFT code, r²SCAN+rVV10+U with spin, the forces of a frozen mode: 36 atoms (P1 at rest), 8×5×4 k-points, 500 eV, 3.2 min (median of 4 runs) on one NVIDIA H100 GPU
Our DFT code, r²SCAN+rVV10+U with spin, the forces of a frozen mode: 36 atoms (P1 at rest), 5×3×3 k-points, 650 eV, 98 s (median of 4 runs) on one NVIDIA H100 GPU
```

### Limits

Only Γ was calculated, so these modes say nothing of distortions that enlarge the cell. They are harmonic, at 0 K.

## Field gradients and hyperfine fields at the nuclei of K3Np5Br28, polymorph S101

A nucleus with a spin above 1/2 isn't spherical, so its energy depends on its direction in the gradient of the electric field at its site. That gradient is a traceless tensor, zero at a cubic site, and comes mostly from the atom's own p and d electrons close to the nucleus. It is therefore a sensitive mark of how a site is bonded. Its principal values are ordered so that |Vxx| ≤ |Vyy| ≤ |Vzz|, and it is described by Vzz and the asymmetry η = |Vxx − Vyy|/|Vzz|. The sign of Vzz means little where η is near 1.

VASP finds the tensor from the all-electron density that the PAW method rebuilds inside each atom. The structures are held as they were relaxed in r²SCAN+rVV10, and the dispersion term, which hardly touches the density, is left out here. Each run is made in r²SCAN+U and again in LAK, a meta-GGA of another design, and the difference is the error bar. Each functional has its own zero of total energy, so the two energies can't be compared. The bar shows how far a value hangs on the functional, and leaves out the error of the structure, vibrations and spin–orbit coupling. Like atoms' values are averaged. A gradient under 0.005×10²¹ V/m² is within the numerical noise, and gets no η or coupling.

The coupling C_Q = eQVzz/h sets the levels of H = h C_Q [3Iz² − I(I + 1) + η(Ix² − Iy²)]/(4I(2I − 1)), whose transitions in no magnetic field are the lines of quadrupole resonance. Nuclear constants, which are inputs: ³⁹K, spin 3/2, Q = 60.3 mb; ⁷⁹Br, spin 3/2, Q = 308.7 mb.

In a magnet, the spin density at and around a nucleus gives it a field. The contact part has a share from the valence electrons and one from the core, which their exchange polarises. VASP estimates the core's share afterwards, and in PBE whatever the valence's functional. The field at an ion with a large moment also hangs strongly on how exchange is treated, so it is far less sure than the change between two meta-GGAs says. The core here is only what the PAW file freezes, so a semicore s shell that the file treats as valence counts in the valence share. The two shares have opposite signs at an ion with a large moment. The dipolar part, from the spin density round the nucleus, is a traceless tensor, of which the principal value of largest size is given. The orbital part is left out.

Polymorph S101 has the space group P1 and 36 atoms in its cell.

Spins in S101 are collinear and opposed, the lowest order found in this cell; in NpBr6 are parallel (ferromagnetic), as relaxed, which need not be the lowest order; in K2NpBr6 are parallel (ferromagnetic), as relaxed, which need not be the lowest order; in NpBr4 are parallel (ferromagnetic), as relaxed, which need not be the lowest order. The atoms of S101 stay where they were relaxed with parallel spins, and ± leaves out relaxing them again. U − J is 3.2 eV on Np (set by linear response), in r²SCAN and LAK alike. The orbitals' filling isn't controlled, so a shell that can be filled in several ways need not be in the lowest, or in the same one in every run.

For reference, NpBr6, K2NpBr6 and NpBr4 are relaxed in the same way and put through the same calculation. They made up the lowest mixture of competing phases at 0 K in the learned potential of the structure search. DFT may favour another mixture, so a sample that split could hold other phases, with other spectra.

Values at Np are in VASP's tables but aren't used, since they hang on shells that this calculation treats poorly.

### K3Np5Br28, polymorph S101

Within 0.02 Å its space group is P1, and its cell of 36 atoms has these vectors in Å, which fix x, y and z: a₁ = (6.9948, 0.0263, -0.0225); a₂ = (2.9332, 12.3016, 0.1605); a₃ = (0.0927, 4.0048, 15.0150). Each atom's number in VASP's tables for this cell (a supercell has its own), its site and its fractional coordinates are:

```
  1 K1    0.22938 0.12258 0.46237
  2 K2    0.02238 0.55556 0.55206
  3 K3    0.21285 0.06607 0.10541
  4 Br1   0.48324 0.94025 0.94475
  5 Br2   0.02179 0.19005 0.90616
  6 Br3   0.01853 0.87719 0.03864
  7 Br4   0.62750 0.13779 0.06817
  8 Br5   0.50321 0.23852 0.79845
  9 Br6   0.45052 0.81133 0.21198
 10 Br7   0.36727 0.21727 0.25578
 11 Br8   0.74744 0.77331 0.65293
 12 Br9   0.57716 0.91449 0.40564
 13 Br10  0.35059 0.73898 0.80823
 14 Br11  0.84009 0.29903 0.16997
 15 Br12  0.90879 0.99310 0.77077
 16 Br13  0.65094 0.45467 0.92941
 17 Br14  0.83350 0.60118 0.13720
 18 Br15  0.19368 0.79963 0.53837
 19 Br16  0.78556 0.09079 0.50353
 20 Br17  0.54201 0.52587 0.68475
 21 Br18  0.97112 0.39646 0.35832
 22 Br19  0.57599 0.60658 0.44113
 23 Br20  0.91862 0.29780 0.62378
 24 Br21  0.20218 0.41736 0.03333
 25 Br22  0.38731 0.03935 0.66817
 26 Br23  0.04536 0.00415 0.30720
 27 Br24  0.85537 0.70509 0.89646
 28 Br25  0.04844 0.48994 0.77681
 29 Br26  0.35835 0.51679 0.22018
 30 Br27  0.03899 0.70374 0.34158
 31 Br28  0.38668 0.34494 0.52427
 32 Np1   0.76390 0.05573 0.92782
 33 Np2   0.09557 0.41080 0.19567
 34 Np3   0.64595 0.17298 0.64286
 35 Np4   0.31461 0.80527 0.37356
 36 Np5   0.69641 0.61544 0.79244
```

| Site | Atoms in the cell | Neighbours (within 1.2 times either atom's nearest, as they are or scaled by covalent radii, with no atom but hydrogen between; a cation among anions lists only those) |
| --- | --- | --- |
| K1 | 1 | 7 Br at 3.20–3.60 Å |
| K2 | 1 | 8 Br at 3.33–3.98 Å |
| K3 | 1 | 8 Br at 3.21–3.80 Å |
| Br1 | 1 | 1 Np at 2.68 Å; 1 K at 3.60 Å |
| Br2 | 1 | 1 Np at 2.72 Å; 1 K at 3.21 Å |
| Br3 | 1 | 1 Np at 2.70 Å; 1 K at 3.39 Å |
| Br4 | 1 | 1 Np at 2.73 Å; 1 K at 3.24 Å |
| Br5 | 1 | 2 Np at 2.86–2.88 Å |
| Br6 | 1 | 1 Np at 2.67 Å; 1 K at 3.25 Å |
| Br7 | 1 | 1 Np at 2.66 Å; 1 K at 3.34 Å; 1 K at 3.69 Å |
| Br8 | 1 | 1 Np at 2.62 Å; 1 K at 3.67 Å |
| Br9 | 1 | 1 Np at 2.66 Å; 1 K at 3.44 Å |
| Br10 | 1 | 1 Np at 2.60 Å |
| Br11 | 1 | 1 Np at 2.62 Å; 1 K at 3.80 Å |
| Br12 | 1 | 2 Np at 2.86–2.87 Å |
| Br13 | 1 | 1 Np at 2.60 Å |
| Br14 | 1 | 1 Np at 2.60 Å |
| Br15 | 1 | 1 Np at 2.68 Å; 1 K at 3.52 Å |
| Br16 | 1 | 1 Np at 2.72 Å; 1 K at 3.26 Å |
| Br17 | 1 | 1 Np at 2.62 Å; 1 K at 3.98 Å |
| Br18 | 1 | 1 Np at 2.64 Å; 1 K at 3.46 Å |
| Br19 | 1 | 1 Np at 2.69 Å; 1 K at 3.41 Å |
| Br20 | 1 | 1 Np at 2.72 Å; 1 K at 3.40 Å |
| Br21 | 1 | 1 Np at 2.61 Å |
| Br22 | 1 | 1 Np at 2.71 Å; 1 K at 3.20 Å |
| Br23 | 1 | 1 Np at 2.71 Å; 2 K at 3.31–3.54 Å |
| Br24 | 1 | 1 Np at 2.59 Å |
| Br25 | 1 | 1 Np at 2.65 Å; 1 K at 3.36 Å |
| Br26 | 1 | 1 Np at 2.60 Å |
| Br27 | 1 | 1 Np at 2.67 Å; 1 K at 3.33 Å |
| Br28 | 1 | 1 Np at 2.73 Å; 2 K at 3.34–3.60 Å |
| Np1 | 1 | 6 Br at 2.68–2.88 Å |
| Np2 | 1 | 6 Br at 2.60–2.66 Å |
| Np3 | 1 | 6 Br at 2.71–2.86 Å |
| Np4 | 1 | 6 Br at 2.66–2.71 Å |
| Np5 | 1 | 6 Br at 2.59–2.65 Å |

The main run is in r²SCAN+U, on a 4×2×2 mesh of k-points. Its settings, its last cycles and its gradients are:

```
ENCUT = 600
LASPH = True
EDIFF = 1.08e-05
ISMEAR = 0
SIGMA = 0.03
ISPIN = 2
LDAU = True
LDAUL = -1 -1 3
LDAUU = 0.0 0.0 3.2
METAGGA = R2SCAN
LEFG = True
LHYPERFINE = True
NGYROMAG = 1 1 1

       N       E                     dE             d eps       ncg     rms          rms(c)
DAV:   3    -0.856170067617E+03    0.44768E-05   -0.61417E-06  8280   0.173E-02    0.634E-03
DAV:   4    -0.856170068145E+03   -0.52734E-06   -0.27544E-06  6120   0.687E-03    0.531E-03
DAV:   5    -0.856170068769E+03   -0.62442E-06   -0.10838E-06  6120   0.653E-03
   1 F= -.85617007E+03 E0= -.85617007E+03  d E =-.314257E-07  mag=     4.0000

Electric field gradients (V/A^2)
---------------------------------------------------------------------
 ion       V_xx      V_yy      V_zz      V_xy      V_xz      V_yz
---------------------------------------------------------------------
   1       0.137     6.916    -7.053     0.734    -1.269    -0.900
   2       4.687    -1.265    -3.421    -0.116     0.882     3.816
   3       1.872     5.498    -7.370    -1.585    -0.523     4.108
   4      37.413     1.619   -39.032    48.518   -24.426    26.660
   5      31.682     0.058   -31.740    78.483    -3.291   -19.412
   6     -34.135    31.615     2.520   -20.825    53.855   -33.996
   7      -0.443    -8.689     9.132     5.976    -8.832    80.270
   8     -80.632    -8.836    89.468   -89.981    10.994     2.092
   9     -94.063   -47.121   141.184    -7.664   -23.349    67.431
  10     -45.510    98.604   -53.094  -117.959    42.394   -77.282
  11     -83.726   -16.000    99.726    46.889   -92.978  -133.694
  12      35.681    50.809   -86.490   140.668    79.163    73.598
  13      74.136    28.188  -102.325  -149.587   -19.673    14.572
  14      82.729    38.211  -120.940   179.257    48.153    47.568
  15     -76.009    -9.236    85.245   -87.366    10.395    -3.074
  16     -75.204     1.208    73.996    52.406   -66.912  -157.183
  17     -37.213    91.435   -54.222  -115.748    23.135   -65.497
  18     -88.679   -41.266   129.945    18.804   -32.363    62.031
  19      -4.447   -17.351    21.797   -10.315   -18.779    72.135
  20     -36.500    10.847    25.653    85.205    77.516   143.495
  21     -88.008   -93.711   181.719   -23.702  -102.429    41.024
  22     -23.851    50.171   -26.320   -40.361    28.440   -48.189
  23      33.592     9.433   -43.025    73.949   -21.987     2.331
  24     -77.814   -84.718   162.532   -42.525  -103.659    82.193
  25      39.516    -8.153   -31.362    81.615    -8.247   -17.836
  26     -51.872    62.454   -10.582   -37.366    25.082   -43.968
  27     -34.767    20.754    14.013    97.222    92.424   122.174
  28      66.274    15.327   -81.600  -164.629   -22.900    21.661
  29     116.646    -9.240  -107.406   157.638    51.214    33.662
  30      61.188    -0.605   -60.584   158.926    66.284    42.575
  31     -36.987    30.570     6.417   -46.676    59.650   -34.872
  32     -81.903    28.228    53.675  -125.207    24.924    45.700
  33     -17.702    11.190     6.512    36.991    -4.033     7.010
  34     -46.195    36.192    10.003  -117.333    28.307    32.322
  35     -95.972    70.543    25.429    74.242    46.214    45.446
  36     -15.237    -6.574    21.811     6.543   -15.897     6.866
```

For an error bar it is repeated in LAK+U, on a 4×2×2 mesh of k-points. Its settings, its last cycles and its gradients are:

```
ENCUT = 600
LASPH = True
EDIFF = 1.08e-05
ISMEAR = 0
SIGMA = 0.03
ISPIN = 2
LDAU = True
LDAUL = -1 -1 3
LDAUU = 0.0 0.0 3.2
METAGGA = LAK
LEFG = True
LHYPERFINE = True
NGYROMAG = 1 1 1

       N       E                     dE             d eps       ncg     rms          rms(c)
DAV: 122     0.681497843726E+03   -0.14096E-03   -0.30672E-05  9960   0.425E-02    0.924E-02
DAV: 123     0.681497856317E+03    0.12590E-04   -0.23804E-05  8175   0.178E-02    0.933E-02
DAV: 124     0.681497853204E+03   -0.31127E-05   -0.16325E-06  5745   0.827E-03
   1 F= 0.68149785E+03 E0= 0.68149788E+03  d E =-.471440E-04  mag=     4.0005

Electric field gradients (V/A^2)
---------------------------------------------------------------------
 ion       V_xx      V_yy      V_zz      V_xy      V_xz      V_yz
---------------------------------------------------------------------
   1      -0.007     6.677    -6.670     0.936    -0.656    -0.393
   2       4.856    -1.569    -3.287    -0.364     0.776     3.591
   3       1.798     4.666    -6.463    -1.130    -0.659     4.361
   4       8.818     8.110   -16.928    34.404    -7.618    28.313
   5      25.964   -14.838   -11.126    50.510     2.768    -8.416
   6     -41.140    33.164     7.976   -43.136    58.970   -30.402
   7     -13.956    -3.837    17.793    -8.083    -4.703    71.981
   8     -85.978     1.549    84.429   -90.488    20.515    -0.667
   9     -32.743    -7.253    39.996   -15.454   -31.943    15.396
  10     -50.448   107.221   -56.773  -137.645    49.296   -88.591
  11     -79.422   -25.153   104.575    37.257  -106.260  -138.172
  12      53.542    74.531  -128.073   163.829    47.572    36.015
  13      86.442    32.828  -119.270  -160.341     1.670    24.443
  14      93.448    32.469  -125.916   170.747    54.226    38.220
  15     -83.094     1.245    81.848   -84.648    11.166     5.623
  16     -64.192    -9.100    73.292    41.965   -85.636  -160.714
  17     -39.943    92.923   -52.980  -149.850    28.065   -79.048
  18     -29.089   -10.783    39.872     8.973   -37.005    15.406
  19     -17.205    -7.202    24.407    -5.521   -20.822    61.755
  20     -44.609     9.707    34.902   104.414    86.226   140.434
  21     -93.432   -98.466   191.898   -14.641   -98.845    38.185
  22     -51.240   129.520   -78.280   -56.172    30.500   -87.411
  23      11.073     2.331   -13.404    84.649   -15.057    -0.682
  24     -82.123   -90.581   172.704   -32.410  -107.543    88.116
  25      16.001    -8.303    -7.699    90.630     3.179   -16.429
  26     -76.969   126.589   -49.620   -70.298    29.542   -71.913
  27     -32.776     5.892    26.884   122.433   105.804   115.492
  28      77.322    17.486   -94.808  -174.386   -11.292    28.273
  29     123.794    -4.433  -119.362   146.952    57.695    24.097
  30      80.097    12.432   -92.529   175.169    42.347    16.029
  31     -39.688    40.150    -0.461   -33.924    60.367   -27.723
  32    -110.677    27.748    82.930  -159.648    51.545    47.068
  33      -3.296     1.769     1.527    25.620     5.000    -9.145
  34     -58.724    52.221     6.504  -114.848    32.231    35.521
  35     -26.187   163.583  -137.395    87.250    30.073   -48.575
  36       0.089   -26.242    26.153     9.666    -7.126     2.969
```

VASP's hyperfine couplings need a net moment, so for those the cell is run in r²SCAN with its spins parallel, as a strong field would leave them.

```
       N       E                     dE             d eps       ncg     rms          rms(c)
DAV: 127    -0.855786654794E+03   -0.13785E-02   -0.24501E-04 14115   0.127E-01    0.105E-01
DAV: 128    -0.855786216492E+03    0.43830E-03   -0.57958E-05 11550   0.437E-02    0.113E-01
DAV: 129    -0.855786212866E+03    0.36260E-05   -0.10120E-05  7560   0.141E-02
   1 F= -.85578621E+03 E0= -.85578049E+03  d E =-.114454E-01  mag=    10.0006
```

In r²SCAN, every nucleus was given a gyromagnetic ratio of 1 MHz/T, so a coupling in MHz, times half of the cell's moment of 10.001 μB, is a field in tesla.

```
Fermi contact (isotropic) hyperfine coupling parameter (MHz)
 -------------------------------------------------------------
  ion      A_pw      A_1PS     A_1AE     A_1c      A_tot
 -------------------------------------------------------------
   1      -0.000    -0.000    -0.003     0.000    -0.003
   2       0.000    -0.000     0.001     0.000     0.001
   3      -0.000    -0.000    -0.016     0.000    -0.016
   4       0.041     0.044    -0.454     0.032    -0.457
   5       0.029     0.031    -0.297     0.023    -0.299
   6       0.037     0.040    -0.420     0.029    -0.423
   7       0.031     0.033    -0.771     0.023    -0.773
   8       0.019     0.021    -0.283     0.015    -0.284
   9       0.062     0.066    -0.684     0.048    -0.689
  10       0.084     0.089    -0.325     0.069    -0.330
  11       0.103     0.107    -0.193     0.085    -0.198
  12       0.063     0.068    -0.558     0.050    -0.562
  13       0.098     0.103    -0.295     0.080    -0.300
  14       0.106     0.111    -0.168     0.088    -0.173
  15       0.020     0.022    -0.277     0.016    -0.278
  16       0.103     0.108    -0.341     0.085    -0.346
  17       0.106     0.111    -0.286     0.087    -0.291
  18       0.051     0.055    -0.578     0.040    -0.581
  19       0.020     0.021    -0.154     0.016    -0.155
  20       0.096     0.101    -0.399     0.079    -0.404
  21       0.080     0.085    -0.386     0.066    -0.391
  22       0.053     0.057    -0.596     0.041    -0.600
  23       0.036     0.038    -0.325     0.028    -0.327
  24       0.094     0.099    -0.431     0.077    -0.436
  25       0.031     0.034    -0.205     0.025    -0.207
  26       0.035     0.037    -0.477     0.027    -0.479
  27       0.103     0.108    -0.342     0.085    -0.347
  28       0.082     0.087    -0.402     0.067    -0.407
  29       0.108     0.112    -0.240     0.088    -0.244
  30       0.057     0.061    -0.580     0.045    -0.584
  31       0.027     0.029    -0.214     0.021    -0.216
  32       4.494     4.117   334.749  -101.406   335.127
  33       4.068     3.652   335.583   -86.993   335.999
  34       4.485     4.110   334.457  -101.291   334.832
  35       4.473     4.090   334.677  -100.212   335.060
  36       4.014     3.600   332.640   -85.636   333.054

Dipolar hyperfine coupling parameters (MHz)
 ---------------------------------------------------------------------
  ion      A_xx      A_yy      A_zz      A_xy      A_xz      A_yz
 ---------------------------------------------------------------------
   1       0.001    -0.002     0.001     0.004     0.004     0.009
   2       0.002     0.000    -0.003    -0.001    -0.006    -0.005
   3      -0.001    -0.008     0.008     0.001     0.004     0.001
   4      -0.246    -0.168     0.414     0.291    -0.180     0.213
   5      -0.206    -0.353     0.559     0.048     0.255     0.112
   6      -0.531     0.192     0.339    -0.264    -0.117     0.034
   7       0.048    -0.272     0.223    -0.356    -0.029    -0.356
   8       0.270    -0.115    -0.155     0.085     0.000     0.078
   9      -1.021     0.516     0.504    -0.357    -0.716    -0.363
  10       0.381    -1.460     1.079     1.387    -0.460     1.036
  11       0.718     0.570    -1.287    -0.557     1.199     1.653
  12       0.865     0.686    -1.550    -0.166     0.333     0.361
  13      -0.703    -0.364     1.067     1.578     0.270    -0.123
  14      -0.869    -0.476     1.345    -2.389    -0.597    -0.488
  15       0.135    -0.043    -0.092     0.062     0.024    -0.018
  16       0.909    -0.025    -0.883    -0.515     0.788     1.871
  17       0.340    -1.369     1.029     1.683    -0.173     0.599
  18      -1.522     1.013     0.509     0.137    -0.258    -0.082
  19       0.314    -0.224    -0.090    -0.126     0.069    -0.177
  20       0.886    -0.284    -0.602    -0.684    -0.656    -1.499
  21       0.447     1.029    -1.475     0.247     0.959    -0.477
  22      -0.052     0.362    -0.310    -0.269     0.783     0.100
  23      -0.322     0.037     0.285     0.182    -0.040    -0.060
  24       0.419     0.779    -1.198     0.528     0.884    -0.883
  25      -0.186    -0.126     0.312     0.009     0.204     0.004
  26      -0.437     0.039     0.398    -0.255     0.267     0.260
  27       0.420    -0.237    -0.183    -0.919    -0.976    -1.428
  28      -0.739    -0.490     1.229     1.606     0.290    -0.205
  29      -1.322    -0.131     1.453    -1.734    -0.593    -0.481
  30       0.064     0.017    -0.081     0.604     0.764    -0.747
  31      -0.277     0.069     0.208    -0.276    -0.069     0.164
  32      -0.554    -0.305     0.859    -0.369     0.441     0.339
  33      -0.317    -0.294     0.611    -0.362     0.091    -0.397
  34       0.556    -0.181    -0.374    -0.800    -0.178     0.113
  35      -0.086     0.061     0.025    -0.036     0.027    -0.124
  36       0.774    -0.181    -0.593    -0.168     0.186    -0.110
```

VASP's hyperfine couplings need a net moment, so for those the cell is run in LAK with its spins parallel, as a strong field would leave them.

```
       N       E                     dE             d eps       ncg     rms          rms(c)
DAV:  43     0.681424309049E+03   -0.33753E-02   -0.27711E-03 15870   0.171E-01    0.220E-01
DAV:  44     0.681424201248E+03   -0.10780E-03   -0.30287E-04 12600   0.526E-02    0.220E-01
DAV:  45     0.681424208904E+03    0.76567E-05   -0.79599E-06  8550   0.107E-02
   1 F= 0.68142421E+03 E0= 0.68142421E+03  d E =-.240226E-05  mag=     9.9983
```

In LAK, every nucleus was given a gyromagnetic ratio of 1 MHz/T, so a coupling in MHz, times half of the cell's moment of 9.998 μB, is a field in tesla.

```
Fermi contact (isotropic) hyperfine coupling parameter (MHz)
 -------------------------------------------------------------
  ion      A_pw      A_1PS     A_1AE     A_1c      A_tot
 -------------------------------------------------------------
   1      -0.001    -0.001    -0.033     0.000    -0.033
   2       0.000     0.000    -0.002     0.000    -0.001
   3      -0.001    -0.001    -0.033     0.000    -0.033
   4       0.039     0.036    -0.709     0.024    -0.707
   5       0.032     0.030    -0.572     0.020    -0.569
   6       0.033     0.031    -0.791     0.020    -0.789
   7       0.039     0.036    -1.263     0.021    -1.260
   8       0.023     0.021    -0.663     0.013    -0.661
   9       0.061     0.057    -1.174     0.037    -1.170
  10       0.099     0.092    -1.265     0.063    -1.259
  11       0.117     0.110    -1.218     0.078    -1.211
  12       0.097     0.091    -1.216     0.063    -1.210
  13       0.122     0.114    -1.359     0.080    -1.352
  14       0.129     0.121    -1.333     0.085    -1.325
  15       0.022     0.021    -0.691     0.013    -0.690
  16       0.127     0.119    -1.477     0.083    -1.469
  17       0.132     0.124    -1.441     0.087    -1.433
  18       0.054     0.050    -0.961     0.033    -0.957
  19       0.027     0.025    -0.827     0.015    -0.825
  20       0.114     0.107    -1.431     0.074    -1.424
  21       0.105     0.098    -1.297     0.068    -1.290
  22       0.072     0.067    -1.226     0.045    -1.221
  23       0.034     0.032    -0.769     0.020    -0.767
  24       0.122     0.115    -1.386     0.080    -1.379
  25       0.028     0.026    -0.540     0.017    -0.538
  26       0.062     0.057    -1.004     0.038    -1.000
  27       0.130     0.121    -1.413     0.085    -1.405
  28       0.103     0.097    -1.293     0.067    -1.286
  29       0.126     0.118    -1.318     0.083    -1.311
  30       0.084     0.079    -1.024     0.055    -1.019
  31       0.025     0.023    -0.645     0.014    -0.643
  32       4.485     4.124   335.124  -102.461   335.484
  33       4.305     3.841   370.697   -91.477   371.161
  34       4.485     4.130   332.763  -102.737   333.118
  35       4.394     3.979   357.268   -96.618   357.684
  36       4.261     3.792   370.989   -90.086   371.457

Dipolar hyperfine coupling parameters (MHz)
 ---------------------------------------------------------------------
  ion      A_xx      A_yy      A_zz      A_xy      A_xz      A_yz
 ---------------------------------------------------------------------
   1      -0.001    -0.000     0.001     0.003     0.006     0.007
   2       0.001     0.000    -0.001    -0.001    -0.007    -0.005
   3       0.001    -0.009     0.008     0.001     0.005     0.003
   4      -0.220    -0.020     0.240    -0.010    -0.052    -0.214
   5      -0.216    -0.081     0.298    -0.123     0.103     0.041
   6       0.102    -0.139     0.037    -0.043    -0.182     0.056
   7       0.010    -0.274     0.265    -0.477    -0.217    -0.382
   8       0.085     0.022    -0.107     0.161    -0.029     0.084
   9       0.691     0.181    -0.872    -0.182    -0.242    -0.255
  10       0.384    -1.348     0.964     1.548    -0.495     1.114
  11       0.731     0.502    -1.232    -0.543     1.223     1.782
  12      -0.222    -0.812     1.034    -2.232    -0.823    -0.559
  13      -0.934    -0.407     1.340     1.802     0.022    -0.206
  14      -1.022    -0.357     1.379    -2.411    -0.680    -0.510
  15       0.022     0.070    -0.091     0.186    -0.061     0.025
  16       0.788    -0.019    -0.769    -0.385     0.913     1.993
  17       0.383    -1.105     0.722     1.778    -0.270     0.906
  18       0.426     0.460    -0.887    -0.062    -0.219    -0.085
  19      -0.007    -0.122     0.129    -0.213    -0.101    -0.322
  20       0.917    -0.380    -0.537    -1.042    -0.859    -1.628
  21       0.866     1.376    -2.242     0.094     1.134    -0.420
  22       1.041    -1.353     0.312     0.015    -0.007     1.004
  23      -0.105     0.256    -0.151    -0.139    -0.019    -0.092
  24       0.814     1.164    -1.978     0.482     1.193    -1.131
  25      -0.162     0.087     0.075    -0.287     0.049     0.112
  26       0.835    -1.376     0.541     0.222    -0.198     0.946
  27       0.366    -0.160    -0.206    -1.365    -1.200    -1.470
  28      -0.872    -0.538     1.411     1.869     0.133    -0.239
  29      -1.553     0.012     1.541    -1.776    -0.677    -0.368
  30      -0.803    -0.410     1.213    -2.043    -0.648    -0.487
  31      -0.177     0.125     0.052    -0.016    -0.046     0.175
  32       0.754    -0.329    -0.424    -0.696    -0.528     0.466
  33      -0.295    -0.100     0.395    -0.503    -0.035    -0.116
  34      -1.441     2.159    -0.718    -0.934    -0.015     0.956
  35      -0.495    -0.178     0.674    -0.548    -0.049    -0.125
  36       0.522     0.004    -0.526    -0.355    -0.099     0.014
```

At Br11, atom 14 of the table, the tensor's principal values are -119.18, -134.13 and 253.31 V/Å². As 1 V/Å² is 10²⁰ V/m², Vzz = 25.331×10²¹ V/m², and η = |-11.918 − (-13.413)|/25.331 = 0.06. Its coupling is C_Q = eQVzz/h = 0.02418 × (308.7) × (25.331) = 189.078 MHz.

| Site | Atoms | Vzz (10²¹ V/m²) | η |
| --- | --- | --- | --- |
| K1 | 1 | -0.731 ± 0.049 | 0.93 ± 0.04 |
| K2 | 1 | -0.636 ± 0.018 | 0.51 ± 0.09 |
| K3 | 1 | -0.857 ± 0.059 | 0.68 ± 0.05 |
| Br1 | 1 | -7.170 ± 2.341 | 0.99 ± 0.06 |
| Br2 | 1 | +9.765 ± 3.753 | 0.41 ± 0.28 |
| Br3 | 1 | +7.642 ± 1.446 | 0.90 ± 0.05 |
| Br4 | 1 | -8.186 ± 0.126 | 0.98 ± 0.34 |
| Br5 | 1 | -14.207 ± 0.193 | 0.27 ± 0.03 |
| Br6 | 1 | +16.517 ± 10.703 | 0.17 ± 0.45 |
| Br7 | 1 | +19.597 ± 2.768 | 0.14 ± 0.03 |
| Br8 | 1 | +22.254 ± 0.876 | 0.12 ± 0.09 |
| Br9 | 1 | +22.187 ± 1.580 | 0.13 ± 0.04 |
| Br10 | 1 | +20.445 ± 1.837 | 0.03 ± 0.17 |
| Br11 | 1 | +25.331 ± 0.521 | 0.06 ± 0.06 |
| Br12 | 1 | -13.636 ± 0.015 | 0.28 ± 0.07 |
| Br13 | 1 | +22.315 ± 0.481 | 0.11 ± 0.13 |
| Br14 | 1 | +17.948 ± 3.583 | 0.22 ± 0.10 |
| Br15 | 1 | +15.268 ± 9.504 | 0.41 ± 0.34 |
| Br16 | 1 | +8.215 ± 0.559 | 0.77 ± 0.28 |
| Br17 | 1 | +21.455 ± 1.466 | 0.18 ± 0.03 |
| Br18 | 1 | +22.302 ± 0.488 | 0.13 ± 0.04 |
| Br19 | 1 | +9.371 ± 8.509 | 0.17 ± 0.08 |
| Br20 | 1 | +9.811 ± 0.542 | 0.34 ± 0.38 |
| Br21 | 1 | +22.807 ± 1.071 | 0.10 ± 0.08 |
| Br22 | 1 | +10.294 ± 0.696 | 0.39 ± 0.49 |
| Br23 | 1 | +9.646 ± 7.874 | 0.38 ± 0.23 |
| Br24 | 1 | +21.240 ± 1.835 | 0.02 ± 0.18 |
| Br25 | 1 | +21.078 ± 1.581 | 0.19 ± <0.01 |
| Br26 | 1 | +23.443 ± 0.362 | 0.01 ± 0.15 |
| Br27 | 1 | +21.446 ± 1.591 | 0.24 ± 0.05 |
| Br28 | 1 | +9.622 ± 1.155 | 0.71 ± 0.28 |

| Site | Nucleus | C_Q (MHz) | Lines with no applied or hyperfine field (MHz) |
| --- | --- | --- | --- |
| K1 | ³⁹K | -1.07 ± 0.07 | 0.61 |
| K2 | ³⁹K | -0.928 ± 0.026 | 0.483 |
| K3 | ³⁹K | -1.25 ± 0.09 | 0.67 |
| Br1 | ⁷⁹Br | -53.5 ± 17.5 | 30.8 |
| Br2 | ⁷⁹Br | +72.9 ± 28.0 | 37.5 |
| Br3 | ⁷⁹Br | +57.0 ± 10.8 | 32.2 |
| Br4 | ⁷⁹Br | -61.1 ± 0.9 | 35.1 |
| Br5 | ⁷⁹Br | -106.0 ± 1.4 | 53.7 |
| Br6 | ⁷⁹Br | +123.3 ± 79.9 | 61.9 |
| Br7 | ⁷⁹Br | +146.3 ± 20.7 | 73.4 |
| Br8 | ⁷⁹Br | +166.1 ± 6.5 | 83.3 |
| Br9 | ⁷⁹Br | +165.6 ± 11.8 | 83.1 |
| Br10 | ⁷⁹Br | +152.6 ± 13.7 | 76.3 |
| Br11 | ⁷⁹Br | +189.1 ± 3.9 | 94.6 |
| Br12 | ⁷⁹Br | -101.8 ± 0.1 | 51.6 |
| Br13 | ⁷⁹Br | +166.6 ± 3.6 | 83.4 |
| Br14 | ⁷⁹Br | +134.0 ± 26.7 | 67.5 |
| Br15 | ⁷⁹Br | +114.0 ± 70.9 | 58.6 |
| Br16 | ⁷⁹Br | +61.3 ± 4.2 | 33.5 |
| Br17 | ⁷⁹Br | +160.1 ± 10.9 | 80.5 |
| Br18 | ⁷⁹Br | +166.5 ± 3.6 | 83.5 |
| Br19 | ⁷⁹Br | +69.9 ± 63.5 | 35.1 |
| Br20 | ⁷⁹Br | +73.2 ± 4.0 | 37.3 |
| Br21 | ⁷⁹Br | +170.2 ± 8.0 | 85.3 |
| Br22 | ⁷⁹Br | +76.8 ± 5.2 | 39.4 |
| Br23 | ⁷⁹Br | +72.0 ± 58.8 | 36.8 |
| Br24 | ⁷⁹Br | +158.5 ± 13.7 | 79.3 |
| Br25 | ⁷⁹Br | +157.3 ± 11.8 | 79.2 |
| Br26 | ⁷⁹Br | +175.0 ± 2.7 | 87.5 |
| Br27 | ⁷⁹Br | +160.1 ± 11.9 | 80.8 |
| Br28 | ⁷⁹Br | +71.8 ± 8.6 | 38.8 |

A contact field is the valence coupling A_tot and the core's A_1c together. The table's values are r²SCAN's, but for its last column. At Br26 the field is (-0.244 + (0.088)) × 5.000 = -0.78 T. A negative field opposes the cell's net magnetic moment. Moments are those inside a sphere round each atom.

| Site | Moment (μB) | Valence part (T) | Core part (T) | Contact field (T) | Largest dipolar part (T) | Contact field in LAK (T) |
| --- | --- | --- | --- | --- | --- | --- |
| K1 | +0.000 | -0.02 | +0.00 | -0.02 ± 0.15 | +0.06 | -0.16 |
| K2 | +0.000 | +0.01 | +0.00 | +0.01 ± 0.01 | -0.05 | +0.00 |
| K3 | -0.001 | -0.08 | +0.00 | -0.08 ± 0.08 | +0.05 | -0.16 |
| Br1 | -0.090 | -2.29 | +0.16 | -2.13 ± 1.29 | -2.89 | -3.41 |
| Br2 | -0.063 | -1.50 | +0.12 | -1.38 ± 1.36 | +3.25 | -2.74 |
| Br3 | -0.082 | -2.12 | +0.15 | -1.97 ± 1.87 | -3.14 | -3.84 |
| Br4 | -0.071 | -3.87 | +0.12 | -3.75 ± 2.44 | -3.12 | -6.19 |
| Br5 | -0.041 | -1.42 | +0.08 | -1.35 ± 1.89 | +1.44 | -3.24 |
| Br6 | -0.138 | -3.45 | +0.24 | -3.21 ± 2.46 | -7.09 | -5.66 |
| Br7 | -0.179 | -1.65 | +0.35 | -1.31 ± 4.67 | -12.78 | -5.98 |
| Br8 | -0.215 | -0.99 | +0.43 | -0.57 ± 5.10 | -13.77 | -5.66 |
| Br9 | -0.140 | -2.81 | +0.25 | -2.56 ± 3.17 | -8.28 | -5.73 |
| Br10 | -0.206 | -1.50 | +0.40 | -1.10 ± 5.26 | -10.73 | -6.36 |
| Br11 | -0.221 | -0.87 | +0.44 | -0.43 ± 5.77 | -16.00 | -6.20 |
| Br12 | -0.043 | -1.39 | +0.08 | -1.31 ± 2.07 | +0.78 | -3.38 |
| Br13 | -0.217 | -1.73 | +0.43 | -1.31 ± 5.62 | -13.11 | -6.93 |
| Br14 | -0.222 | -1.46 | +0.44 | -1.02 ± 5.71 | -12.52 | -6.73 |
| Br15 | -0.115 | -2.91 | +0.20 | -2.71 ± 1.91 | -7.80 | -4.62 |
| Br16 | -0.042 | -0.78 | +0.08 | -0.70 ± 3.35 | +1.84 | -4.05 |
| Br17 | -0.203 | -2.02 | +0.40 | -1.63 ± 5.12 | -11.18 | -6.75 |
| Br18 | -0.172 | -1.96 | +0.33 | -1.63 ± 4.48 | -9.84 | -6.11 |
| Br19 | -0.118 | -3.00 | +0.21 | -2.80 ± 3.08 | -5.10 | -5.88 |
| Br20 | -0.078 | -1.64 | +0.14 | -1.50 ± 2.24 | -1.99 | -3.73 |
| Br21 | -0.199 | -2.18 | +0.39 | -1.80 ± 4.70 | -9.84 | -6.49 |
| Br22 | -0.068 | -1.04 | +0.13 | -0.91 ± 1.69 | +1.93 | -2.60 |
| Br23 | -0.077 | -2.40 | +0.14 | -2.26 ± 2.55 | -3.32 | -4.81 |
| Br24 | -0.217 | -1.74 | +0.43 | -1.31 ± 5.29 | -11.49 | -6.60 |
| Br25 | -0.175 | -2.04 | +0.34 | -1.70 ± 4.39 | -11.30 | -6.09 |
| Br26 | -0.225 | -1.22 | +0.44 | -0.78 ± 5.36 | -13.50 | -6.14 |
| Br27 | -0.127 | -2.92 | +0.23 | -2.70 ± 2.12 | -7.09 | -4.82 |
| Br28 | -0.058 | -1.08 | +0.11 | -0.98 ± 2.17 | -2.15 | -3.14 |

### NpBr6, a competing phase

Within 0.02 Å its space group is P-1, and its cell of 28 atoms has these vectors in Å, which fix x, y and z: a₁ = (6.6177, -0.0093, -0.0049); a₂ = (0.0133, 11.4200, -0.0094); a₃ = (-0.0014, 0.0193, 12.4688). Each atom's number in VASP's tables for this cell (a supercell has its own), its site and its fractional coordinates are:

```
  1 Br1   0.77528 0.74911 0.49920
  2 Br1   0.22521 0.25059 0.50064
  3 Br2   0.27478 0.25059 0.99950
  4 Br2   0.72488 0.74965 0.00053
  5 Br3   0.41037 0.75008 0.25142
  6 Br3   0.58963 0.24997 0.74830
  7 Br4   0.91036 0.25067 0.24733
  8 Br4   0.08910 0.74934 0.75299
  9 Br5   0.25856 0.58689 0.49261
 10 Br5   0.74184 0.41277 0.50677
 11 Br6   0.75851 0.41284 0.00563
 12 Br7   0.74227 0.08776 0.50668
 13 Br6   0.24179 0.58736 0.99479
 14 Br7   0.25826 0.91187 0.49340
 15 Br8   0.24169 0.91220 0.99409
 16 Br8   0.75810 0.08768 0.00614
 17 Br9   0.92871 0.58859 0.25403
 18 Br9   0.07136 0.41181 0.74554
 19 Br10  0.42851 0.41218 0.24363
 20 Br11  0.07211 0.08857 0.74523
 21 Br10  0.57109 0.58800 0.75647
 22 Br11  0.92817 0.91148 0.25496
 23 Br12  0.57097 0.91092 0.75575
 24 Br12  0.42835 0.08912 0.24435
 25 Np1   0.09285 0.74969 0.37469
 26 Np1   0.90755 0.25024 0.62519
 27 Np2   0.59270 0.25046 0.12391
 28 Np2   0.40696 0.74960 0.87620
```

| Site | Atoms in the cell | Neighbours (within 1.2 times either atom's nearest, as they are or scaled by covalent radii, with no atom but hydrogen between; a cation among anions lists only those) |
| --- | --- | --- |
| Br1 | 2 | 1 Np at 2.61 Å |
| Br2 | 2 | 1 Np at 2.61 Å |
| Br3 | 2 | 1 Np at 2.60 Å |
| Br4 | 2 | 1 Np at 2.60 Å |
| Br5 | 2 | 1 Np at 2.61 Å |
| Br6 | 2 | 1 Np at 2.61 Å |
| Br7 | 2 | 1 Np at 2.61 Å |
| Br8 | 2 | 1 Np at 2.61 Å |
| Br9 | 2 | 1 Np at 2.61 Å |
| Br10 | 2 | 1 Np at 2.61 Å |
| Br11 | 2 | 1 Np at 2.61 Å |
| Br12 | 2 | 1 Np at 2.61 Å |
| Np1 | 2 | 6 Br at 2.60–2.61 Å |
| Np2 | 2 | 6 Br at 2.60–2.61 Å |

The main run is in r²SCAN+U, on a 4×2×2 mesh of k-points. Its settings, its last cycles and its gradients are:

```
ENCUT = 600
LASPH = True
EDIFF = 5.6e-06
ISMEAR = 0
SIGMA = 0.03
ISPIN = 2
LDAU = True
LDAUL = -1 3
LDAUU = 0.0 3.2
METAGGA = R2SCAN
LEFG = True
LHYPERFINE = True
NGYROMAG = 1 1

       N       E                     dE             d eps       ncg     rms          rms(c)
DAV:  19    -0.672464816429E+03   -0.76428E-04   -0.23111E-04  9320   0.550E-02    0.473E-02
DAV:  20    -0.672464920552E+03   -0.10412E-03   -0.99652E-05  9864   0.737E-02    0.281E-02
DAV:  21    -0.672464925161E+03   -0.46086E-05   -0.38958E-05  7400   0.287E-02
   1 F= -.67246493E+03 E0= -.67246493E+03  d E =-.114338E-13  mag=     4.0004

Electric field gradients (V/A^2)
---------------------------------------------------------------------
 ion       V_xx      V_yy      V_zz      V_xy      V_xz      V_yz
---------------------------------------------------------------------
   1     106.840  -113.369     6.529     0.498  -158.739    -0.216
   2     106.928  -113.594     6.666     0.133  -158.969     0.007
   3     106.611  -113.533     6.922    -0.405   158.168    -0.132
   4     106.633  -113.481     6.848    -0.117   157.984    -0.053
   5     103.418  -109.326     5.908    -0.053  -161.244     0.178
   6     104.151  -109.463     5.312    -0.194  -161.294     0.278
   7     103.870  -109.136     5.266     0.348   160.784     0.158
   8     104.225  -108.952     4.727     0.416   160.432     0.191
   9     -56.222    57.792    -1.570   -98.989    74.509  -133.967
  10     -56.234    57.018    -0.784   -99.044    75.170  -134.656
  11     -55.684    55.590     0.094    99.032   -75.612  -134.160
  12     -56.092    56.689    -0.597    99.148    75.319   134.444
  13     -56.060    55.325     0.735    98.563   -75.474  -134.513
  14     -55.822    56.054    -0.232    98.936    75.407   134.261
  15     -56.307    57.512    -1.205   -98.734   -74.504   133.868
  16     -56.476    57.947    -1.471   -98.955   -74.653   134.078
  17     -49.562    52.279    -2.718    98.596    82.419   135.317
  18     -49.847    53.414    -3.566    98.758    82.037   135.281
  19     -49.855    54.412    -4.558   -99.099   -81.624   135.070
  20     -49.620    53.261    -3.641   -98.887    82.226  -135.005
  21     -49.586    54.381    -4.795   -98.849   -81.408   134.653
  22     -49.552    53.598    -4.046   -98.819    81.965  -134.749
  23     -49.367    52.163    -2.796    98.544   -82.377  -135.190
  24     -49.262    52.053    -2.792    98.854   -82.706  -135.285
  25       3.799    -3.176    -0.623     1.066    -1.426    -0.145
  26       4.147    -3.729    -0.418     0.647    -0.965    -0.314
  27       2.030    -4.310     2.280     0.375     0.286     0.069
  28       2.533    -3.461     0.928     0.758     0.636    -0.030
```

For an error bar it is repeated in LAK+U, on a 4×2×2 mesh of k-points. Its settings, its last cycles and its gradients are:

```
ENCUT = 600
LASPH = True
EDIFF = 5.6e-06
ISMEAR = 0
SIGMA = 0.03
ISPIN = 2
LDAU = True
LDAUL = -1 3
LDAUU = 0.0 3.2
METAGGA = LAK
LEFG = True
LHYPERFINE = True
NGYROMAG = 1 1

       N       E                     dE             d eps       ncg     rms          rms(c)
DAV:  19     0.586932383677E+03   -0.92355E-04   -0.14116E-04  9624   0.541E-02    0.324E-02
DAV:  20     0.586932364140E+03   -0.19537E-04   -0.38355E-05  7912   0.261E-02    0.234E-02
DAV:  21     0.586932361243E+03   -0.28967E-05   -0.95331E-06  5608   0.202E-02
   1 F= 0.58693236E+03 E0= 0.58693236E+03  d E =-.955254E-17  mag=     4.0002

Electric field gradients (V/A^2)
---------------------------------------------------------------------
 ion       V_xx      V_yy      V_zz      V_xy      V_xz      V_yz
---------------------------------------------------------------------
   1     116.990  -124.225     7.235     0.494  -172.053    -0.184
   2     117.026  -124.439     7.413     0.097  -172.255     0.054
   3     116.904  -124.459     7.555    -0.454   171.450    -0.252
   4     116.855  -124.350     7.495    -0.112   171.237    -0.100
   5     112.868  -120.278     7.409    -0.147  -175.528     0.268
   6     113.593  -120.383     6.790    -0.298  -175.486     0.377
   7     113.634  -120.130     6.496     0.392   174.809     0.074
   8     113.927  -119.909     5.982     0.469   174.406     0.186
   9     -61.063    62.067    -1.004  -107.253    79.538  -143.780
  10     -61.094    61.309    -0.215  -107.323    80.225  -144.538
  11     -60.396    59.849     0.547   107.510   -80.935  -144.123
  12     -60.951    60.813     0.138   107.351    80.411   144.292
  13     -60.825    59.521     1.305   106.960   -80.806  -144.604
  14     -60.592    60.129     0.463   107.229    80.605   144.144
  15     -61.181    61.788    -0.607  -106.971   -79.553   143.922
  16     -61.326    62.304    -0.978  -107.186   -79.593   143.998
  17     -53.063    56.121    -3.058   107.694    88.678   144.214
  18     -53.428    57.346    -3.918   107.770    88.156   144.117
  19     -53.421    58.453    -5.032  -108.076   -87.512   143.840
  20     -53.095    57.130    -4.035  -107.917    88.363  -143.804
  21     -53.184    58.386    -5.203  -107.881   -87.388   143.497
  22     -53.010    57.398    -4.388  -107.823    88.097  -143.516
  23     -52.779    56.039    -3.260   107.695   -88.644  -143.969
  24     -52.596    55.942    -3.346   108.072   -88.967  -144.008
  25       9.865    -0.668    -9.196     1.116    -0.735    -0.271
  26      10.105    -1.058    -9.047     0.493    -0.411    -0.193
  27       8.331    -1.561    -6.770     0.779    -0.430     0.473
  28       8.682    -0.812    -7.870     1.146    -0.070     0.421
```

In r²SCAN, every nucleus was given a gyromagnetic ratio of 1 MHz/T, so a coupling in MHz, times half of the cell's moment of 4.000 μB, is a field in tesla.

```
Fermi contact (isotropic) hyperfine coupling parameter (MHz)
 -------------------------------------------------------------
  ion      A_pw      A_1PS     A_1AE     A_1c      A_tot
 -------------------------------------------------------------
   1       0.250     0.262    -1.174     0.204    -1.186
   2       0.251     0.263    -1.173     0.204    -1.185
   3       0.250     0.262    -1.188     0.204    -1.200
   4       0.250     0.262    -1.197     0.204    -1.209
   5       0.259     0.271    -0.942     0.212    -0.954
   6       0.259     0.271    -0.937     0.212    -0.949
   7       0.258     0.270    -0.955     0.212    -0.967
   8       0.258     0.270    -0.957     0.211    -0.969
   9       0.252     0.264    -1.219     0.205    -1.231
  10       0.253     0.265    -1.210     0.206    -1.221
  11       0.253     0.265    -1.217     0.206    -1.229
  12       0.253     0.265    -1.206     0.206    -1.218
  13       0.252     0.264    -1.218     0.206    -1.230
  14       0.252     0.264    -1.210     0.205    -1.222
  15       0.252     0.264    -1.219     0.205    -1.231
  16       0.252     0.264    -1.212     0.205    -1.224
  17       0.250     0.262    -1.167     0.204    -1.179
  18       0.250     0.262    -1.160     0.204    -1.172
  19       0.250     0.262    -1.156     0.204    -1.168
  20       0.250     0.262    -1.159     0.204    -1.171
  21       0.250     0.261    -1.161     0.203    -1.173
  22       0.250     0.261    -1.165     0.203    -1.177
  23       0.249     0.261    -1.162     0.203    -1.174
  24       0.250     0.262    -1.158     0.204    -1.170
  25       9.932     8.893   833.068  -210.941   834.106
  26       9.943     8.904   833.857  -211.211   834.896
  27       9.932     8.894   833.134  -210.952   834.173
  28       9.922     8.884   832.422  -210.694   833.460

Dipolar hyperfine coupling parameters (MHz)
 ---------------------------------------------------------------------
  ion      A_xx      A_yy      A_zz      A_xy      A_xz      A_yz
 ---------------------------------------------------------------------
   1      -2.986     3.108    -0.123    -0.018     4.313     0.012
   2      -2.986     3.114    -0.128    -0.006     4.316     0.005
   3      -2.971     3.129    -0.158     0.016    -4.310     0.002
   4      -2.972     3.129    -0.157     0.005    -4.301     0.003
   5      -2.849     3.065    -0.217    -0.001     4.469    -0.007
   6      -2.870     3.065    -0.195     0.002     4.466    -0.011
   7      -2.867     3.047    -0.180    -0.013    -4.452    -0.004
   8      -2.883     3.044    -0.161    -0.015    -4.445    -0.005
   9       1.546    -1.591     0.045     2.722    -1.982     3.712
  10       1.543    -1.564     0.021     2.720    -2.001     3.724
  11       1.538    -1.509    -0.029    -2.722     2.017     3.720
  12       1.538    -1.541     0.003    -2.718    -2.008    -3.714
  13       1.553    -1.505    -0.048    -2.713     2.017     3.734
  14       1.530    -1.525    -0.005    -2.715    -2.015    -3.714
  15       1.558    -1.565     0.007     2.717     1.990    -3.705
  16       1.562    -1.577     0.015     2.719     1.995    -3.711
  17       1.327    -1.450     0.123    -2.717    -2.306    -3.728
  18       1.334    -1.484     0.150    -2.723    -2.296    -3.725
  19       1.332    -1.512     0.180     2.735     2.278    -3.717
  20       1.329    -1.476     0.148     2.729    -2.307     3.719
  21       1.324    -1.517     0.194     2.729     2.272    -3.706
  22       1.332    -1.490     0.158     2.725    -2.299     3.714
  23       1.319    -1.452     0.132    -2.716     2.303     3.725
  24       1.314    -1.444     0.130    -2.722     2.313     3.722
  25      -0.072     0.095    -0.023     0.009     0.204     0.011
  26      -0.076     0.096    -0.020     0.005     0.199     0.010
  27      -0.080     0.117    -0.036     0.005    -0.202     0.005
  28      -0.077     0.105    -0.029     0.007    -0.192     0.007
```

In LAK, every nucleus was given a gyromagnetic ratio of 1 MHz/T, so a coupling in MHz, times half of the cell's moment of 4.000 μB, is a field in tesla.

```
Fermi contact (isotropic) hyperfine coupling parameter (MHz)
 -------------------------------------------------------------
  ion      A_pw      A_1PS     A_1AE     A_1c      A_tot
 -------------------------------------------------------------
   1       0.314     0.295    -3.911     0.205    -3.891
   2       0.315     0.295    -3.911     0.205    -3.891
   3       0.314     0.295    -3.915     0.205    -3.896
   4       0.314     0.295    -3.927     0.205    -3.907
   5       0.324     0.304    -3.617     0.213    -3.597
   6       0.324     0.304    -3.614     0.213    -3.594
   7       0.323     0.303    -3.632     0.213    -3.612
   8       0.323     0.303    -3.632     0.212    -3.612
   9       0.316     0.296    -3.996     0.205    -3.977
  10       0.316     0.297    -3.988     0.206    -3.969
  11       0.316     0.297    -3.988     0.206    -3.968
  12       0.316     0.297    -3.986     0.206    -3.966
  13       0.316     0.296    -3.983     0.206    -3.963
  14       0.315     0.296    -3.985     0.205    -3.965
  15       0.315     0.296    -3.987     0.205    -3.968
  16       0.315     0.296    -3.983     0.205    -3.963
  17       0.313     0.294    -3.906     0.204    -3.887
  18       0.313     0.294    -3.900     0.204    -3.880
  19       0.313     0.294    -3.902     0.204    -3.882
  20       0.313     0.294    -3.897     0.204    -3.878
  21       0.313     0.293    -3.903     0.204    -3.884
  22       0.313     0.293    -3.904     0.204    -3.885
  23       0.313     0.293    -3.902     0.204    -3.883
  24       0.313     0.294    -3.898     0.204    -3.879
  25      10.619     9.437   932.053  -223.611   933.235
  26      10.626     9.445   932.160  -223.831   933.341
  27      10.620     9.438   932.122  -223.620   933.304
  28      10.613     9.430   932.021  -223.404   933.204

Dipolar hyperfine coupling parameters (MHz)
 ---------------------------------------------------------------------
  ion      A_xx      A_yy      A_zz      A_xy      A_xz      A_yz
 ---------------------------------------------------------------------
   1      -3.403     3.554    -0.151    -0.019     4.840     0.011
   2      -3.402     3.561    -0.159    -0.006     4.842     0.003
   3      -3.391     3.580    -0.189     0.019    -4.835     0.007
   4      -3.388     3.578    -0.190     0.005    -4.824     0.006
   5      -3.221     3.504    -0.283     0.002     5.055    -0.011
   6      -3.243     3.502    -0.259     0.006     5.048    -0.015
   7      -3.255     3.484    -0.230    -0.016    -5.029     0.000
   8      -3.270     3.478    -0.209    -0.020    -5.019    -0.004
   9       1.734    -1.766     0.031     3.084    -2.188     4.099
  10       1.731    -1.739     0.008     3.082    -2.210     4.114
  11       1.724    -1.678    -0.045    -3.091     2.237     4.109
  12       1.728    -1.706    -0.022    -3.078    -2.220    -4.103
  13       1.741    -1.671    -0.070    -3.080     2.237     4.127
  14       1.716    -1.688    -0.028    -3.079    -2.231    -4.103
  15       1.752    -1.735    -0.017     3.077     2.197    -4.097
  16       1.755    -1.750    -0.005     3.079     2.198    -4.099
  17       1.460    -1.603     0.143    -3.087    -2.562    -4.101
  18       1.471    -1.642     0.172    -3.091    -2.547    -4.095
  19       1.470    -1.678     0.207     3.104     2.518    -4.083
  20       1.461    -1.631     0.170     3.098    -2.559     4.088
  21       1.461    -1.682     0.220     3.099     2.516    -4.076
  22       1.464    -1.642     0.178     3.092    -2.550     4.081
  23       1.448    -1.609     0.161    -3.089     2.560     4.093
  24       1.440    -1.602     0.162    -3.100     2.571     4.087
  25      -0.094     0.124    -0.029     0.012     0.275     0.007
  26      -0.094     0.118    -0.024     0.011     0.272     0.008
  27      -0.113     0.135    -0.022    -0.003    -0.269     0.006
  28      -0.105     0.131    -0.026    -0.001    -0.256     0.009
```

At Br9, atom 17 of the table, the tensor's principal values are -109.63, -113.79 and 223.42 V/Å². As 1 V/Å² is 10²⁰ V/m², Vzz = 22.342×10²¹ V/m², and η = |-10.963 − (-11.379)|/22.342 = 0.02. Its coupling is C_Q = eQVzz/h = 0.02418 × (308.7) × (22.342) = 166.767 MHz.

| Site | Atoms | Vzz (10²¹ V/m²) | η |
| --- | --- | --- | --- |
| Br1 | 2 | +22.332 ± 1.952 | 0.02 ± 0.01 |
| Br2 | 2 | +22.251 ± 1.955 | 0.02 ± 0.01 |
| Br3 | 2 | +22.327 ± 2.025 | 0.02 ± 0.01 |
| Br4 | 2 | +22.259 ± 2.012 | 0.02 ± 0.01 |
| Br5 | 2 | +22.109 ± 1.672 | 0.03 ± 0.01 |
| Br6 | 2 | +22.090 ± 1.707 | 0.03 ± 0.01 |
| Br7 | 2 | +22.115 ± 1.673 | 0.03 ± 0.01 |
| Br8 | 2 | +22.068 ± 1.680 | 0.03 ± 0.01 |
| Br9 | 2 | +22.342 ± 1.669 | 0.02 ± 0.01 |
| Br10 | 2 | +22.316 ± 1.653 | 0.02 ± 0.01 |
| Br11 | 2 | +22.320 ± 1.656 | 0.02 ± 0.01 |
| Br12 | 2 | +22.336 ± 1.669 | 0.02 ± 0.01 |

| Site | Nucleus | C_Q (MHz) | Lines with no applied or hyperfine field (MHz) |
| --- | --- | --- | --- |
| Br1 | ⁷⁹Br | +166.7 ± 14.6 | 83.4 |
| Br2 | ⁷⁹Br | +166.1 ± 14.6 | 83.0 |
| Br3 | ⁷⁹Br | +166.7 ± 15.1 | 83.3 |
| Br4 | ⁷⁹Br | +166.2 ± 15.0 | 83.1 |
| Br5 | ⁷⁹Br | +165.0 ± 12.5 | 82.5 |
| Br6 | ⁷⁹Br | +164.9 ± 12.7 | 82.5 |
| Br7 | ⁷⁹Br | +165.1 ± 12.5 | 82.6 |
| Br8 | ⁷⁹Br | +164.7 ± 12.5 | 82.4 |
| Br9 | ⁷⁹Br | +166.8 ± 12.5 | 83.4 |
| Br10 | ⁷⁹Br | +166.6 ± 12.3 | 83.3 |
| Br11 | ⁷⁹Br | +166.6 ± 12.4 | 83.3 |
| Br12 | ⁷⁹Br | +166.7 ± 12.5 | 83.4 |

A contact field is the valence coupling A_tot and the core's A_1c together. The table's values are r²SCAN's, but for its last column. At Br3 the field is (-0.952 + (0.212)) × 2.000 = -1.48 T. A negative field opposes the cell's net magnetic moment. Moments are those inside a sphere round each atom.

| Site | Moment (μB) | Valence part (T) | Core part (T) | Contact field (T) | Largest dipolar part (T) | Contact field in LAK (T) |
| --- | --- | --- | --- | --- | --- | --- |
| Br1 | -0.213 | -2.37 | +0.41 | -1.96 ± 5.41 | -12.20 | -7.37 |
| Br2 | -0.213 | -2.41 | +0.41 | -2.00 ± 5.39 | -12.19 | -7.39 |
| Br3 | -0.219 | -1.90 | +0.42 | -1.48 ± 5.29 | -12.39 | -6.77 |
| Br4 | -0.218 | -1.94 | +0.42 | -1.51 ± 5.29 | -12.35 | -6.80 |
| Br5 | -0.214 | -2.45 | +0.41 | -2.04 ± 5.49 | -12.14 | -7.54 |
| Br6 | -0.214 | -2.46 | +0.41 | -2.05 ± 5.47 | -12.15 | -7.52 |
| Br7 | -0.214 | -2.44 | +0.41 | -2.03 ± 5.49 | -12.12 | -7.52 |
| Br8 | -0.214 | -2.46 | +0.41 | -2.05 ± 5.48 | -12.12 | -7.52 |
| Br9 | -0.212 | -2.35 | +0.41 | -1.94 ± 5.42 | -12.34 | -7.36 |
| Br10 | -0.212 | -2.34 | +0.41 | -1.93 ± 5.42 | -12.32 | -7.36 |
| Br11 | -0.212 | -2.35 | +0.41 | -1.94 ± 5.41 | -12.34 | -7.36 |
| Br12 | -0.212 | -2.34 | +0.41 | -1.94 ± 5.42 | -12.33 | -7.35 |

### K2NpBr6, a competing phase

Within 0.02 Å its space group is P21/c, and its cell of 18 atoms has these vectors in Å, which fix x, y and z: a₁ = (7.3557, 0.0000, -0.0099); a₂ = (0.0000, 8.0449, 0.0000); a₃ = (0.2998, 0.0000, 10.4592). Each atom's number in VASP's tables for this cell (a supercell has its own), its site and its fractional coordinates are:

```
  1 K1    0.47008 0.08666 0.75028
  2 K1    0.02992 0.58666 0.74972
  3 K1    0.97008 0.41334 0.25028
  4 K1    0.52992 0.91334 0.24972
  5 Br1   0.40394 0.51933 0.25557
  6 Br2   0.31887 0.79464 0.95484
  7 Br3   0.31000 0.81719 0.54779
  8 Br3   0.19000 0.31719 0.95221
  9 Br2   0.18113 0.29464 0.54516
 10 Br1   0.09606 0.01933 0.24443
 11 Br1   0.59606 0.48067 0.74443
 12 Br2   0.68113 0.20536 0.04516
 13 Br3   0.69000 0.18281 0.45221
 14 Br3   0.81000 0.68281 0.04779
 15 Br2   0.81887 0.70536 0.45484
 16 Br1   0.90394 0.98067 0.75557
 17 Np1   0.00000 0.00000 0.50000
 18 Np1   0.50000 0.50000 0.00000
```

| Site | Atoms in the cell | Neighbours (within 1.2 times either atom's nearest, as they are or scaled by covalent radii, with no atom but hydrogen between; a cation among anions lists only those) |
| --- | --- | --- |
| K1 | 4 | 8 Br at 3.27–3.62 Å |
| Br1 | 4 | 1 Np at 2.75 Å; 2 K at 3.30 Å |
| Br2 | 4 | 1 Np at 2.77 Å; 3 K at 3.35–3.62 Å |
| Br3 | 4 | 1 Np at 2.77 Å; 3 K at 3.27–3.56 Å |
| Np1 | 2 | 6 Br at 2.75–2.77 Å |

The main run is in r²SCAN+U, on a 3×3×3 mesh of k-points. Its settings, its last cycles and its gradients are:

```
ENCUT = 600
LASPH = True
EDIFF = 3.6e-06
ISMEAR = 0
SIGMA = 0.03
ISPIN = 2
LDAU = True
LDAUL = -1 -1 3
LDAUU = 0.0 0.0 3.2
METAGGA = R2SCAN
LEFG = True
LHYPERFINE = True
NGYROMAG = 1 1 1

       N       E                     dE             d eps       ncg     rms          rms(c)
DAV:  53    -0.390683296218E+03   -0.60964E-05   -0.13434E-05  3827   0.172E-02    0.587E-03
DAV:  54    -0.390683303539E+03   -0.73211E-05   -0.48256E-06  3075   0.269E-02    0.608E-03
DAV:  55    -0.390683306644E+03   -0.31053E-05   -0.23666E-05  4331   0.621E-02
   1 F= -.39068331E+03 E0= -.39068331E+03  d E =-.302708E-37  mag=     6.0000

Electric field gradients (V/A^2)
---------------------------------------------------------------------
 ion       V_xx      V_yy      V_zz      V_xy      V_xz      V_yz
---------------------------------------------------------------------
   1       2.098    -3.912     1.815    -2.558    -1.034    -0.367
   2       2.098    -3.912     1.815     2.558    -1.034     0.367
   3       2.098    -3.912     1.815     2.558    -1.034     0.367
   4       2.098    -3.912     1.815    -2.558    -1.034    -0.367
   5      -5.289   -53.954    59.243     5.142   -27.180    -1.422
   6     -17.148    51.797   -34.650   -38.245    28.439   -28.468
   7      43.500   -17.585   -25.915   -44.298     8.599    -6.705
   8      43.500   -17.585   -25.915    44.298     8.599     6.705
   9     -17.148    51.797   -34.650    38.245    28.439    28.468
  10      -5.289   -53.954    59.243    -5.142   -27.180     1.422
  11      -5.289   -53.954    59.243     5.142   -27.180    -1.422
  12     -17.148    51.797   -34.650   -38.245    28.439   -28.468
  13      43.500   -17.585   -25.915   -44.298     8.599    -6.705
  14      43.500   -17.585   -25.915    44.298     8.599     6.705
  15     -17.148    51.797   -34.650    38.245    28.439    28.468
  16      -5.289   -53.954    59.243    -5.142   -27.180     1.422
  17      65.120   -31.483   -33.637    15.474    -0.666    31.862
  18      65.120   -31.483   -33.637   -15.474    -0.666   -31.862
```

For an error bar it is repeated in LAK+U, on a 3×3×3 mesh of k-points. Its settings, its last cycles and its gradients are:

```
ENCUT = 600
LASPH = True
EDIFF = 3.6e-06
ISMEAR = 0
SIGMA = 0.03
ISPIN = 2
LDAU = True
LDAUL = -1 -1 3
LDAUU = 0.0 0.0 3.2
METAGGA = LAK
LEFG = True
LHYPERFINE = True
NGYROMAG = 1 1 1

       N       E                     dE             d eps       ncg     rms          rms(c)
DAV:  26     0.271807475621E+03   -0.22988E-02   -0.26276E-03  6248   0.307E-01    0.584E-02
DAV:  27     0.271807289460E+03   -0.18616E-03   -0.47333E-04  4358   0.773E-02    0.595E-02
DAV:  28     0.271807288513E+03   -0.94717E-06   -0.26757E-05  4024   0.235E-02
   1 F= 0.27180729E+03 E0= 0.27180729E+03  d E =-.577072E-40  mag=     6.0000

Electric field gradients (V/A^2)
---------------------------------------------------------------------
 ion       V_xx      V_yy      V_zz      V_xy      V_xz      V_yz
---------------------------------------------------------------------
   1       1.920    -3.840     1.920    -2.486    -0.912    -0.061
   2       1.920    -3.840     1.920     2.486    -0.912     0.061
   3       1.920    -3.840     1.920     2.486    -0.912     0.061
   4       1.920    -3.840     1.920    -2.486    -0.912    -0.061
   5      -6.436   -54.389    60.825    -0.207   -24.373     5.104
   6     -15.586    54.074   -38.488   -38.394    22.771   -27.471
   7      37.660   -12.438   -25.222   -46.850    12.857    -8.616
   8      37.660   -12.438   -25.222    46.850    12.857     8.616
   9     -15.586    54.074   -38.488    38.394    22.771    27.471
  10      -6.436   -54.389    60.825     0.207   -24.373    -5.104
  11      -6.436   -54.389    60.825    -0.207   -24.373     5.104
  12     -15.586    54.074   -38.488   -38.394    22.771   -27.471
  13      37.660   -12.438   -25.222   -46.850    12.857    -8.616
  14      37.660   -12.438   -25.222    46.850    12.857     8.616
  15     -15.586    54.074   -38.488    38.394    22.771    27.471
  16      -6.436   -54.389    60.825     0.207   -24.373    -5.104
  17      59.172   -23.943   -35.228    15.485     7.174    17.681
  18      59.172   -23.943   -35.228   -15.485     7.174   -17.681
```

In r²SCAN, every nucleus was given a gyromagnetic ratio of 1 MHz/T, so a coupling in MHz, times half of the cell's moment of 6.000 μB, is a field in tesla.

```
Fermi contact (isotropic) hyperfine coupling parameter (MHz)
 -------------------------------------------------------------
  ion      A_pw      A_1PS     A_1AE     A_1c      A_tot
 -------------------------------------------------------------
   1      -0.000    -0.000    -0.021    -0.000    -0.021
   2      -0.000    -0.000    -0.021    -0.000    -0.021
   3      -0.000    -0.000    -0.021    -0.000    -0.021
   4      -0.000    -0.000    -0.021    -0.000    -0.021
   5       0.020     0.022    -0.152     0.017    -0.154
   6       0.019     0.020    -0.186     0.015    -0.187
   7       0.019     0.020    -0.146     0.015    -0.147
   8       0.019     0.020    -0.146     0.015    -0.147
   9       0.019     0.020    -0.186     0.015    -0.187
  10       0.020     0.022    -0.152     0.017    -0.154
  11       0.020     0.022    -0.152     0.017    -0.154
  12       0.019     0.020    -0.186     0.015    -0.187
  13       0.019     0.020    -0.146     0.015    -0.147
  14       0.019     0.020    -0.146     0.015    -0.147
  15       0.019     0.020    -0.186     0.015    -0.187
  16       0.020     0.022    -0.152     0.017    -0.154
  17       7.509     6.878   560.238  -169.415   560.868
  18       7.509     6.878   560.238  -169.415   560.868

Dipolar hyperfine coupling parameters (MHz)
 ---------------------------------------------------------------------
  ion      A_xx      A_yy      A_zz      A_xy      A_xz      A_yz
 ---------------------------------------------------------------------
   1       0.001    -0.001    -0.000     0.001     0.005     0.015
   2       0.001    -0.001    -0.000    -0.001     0.005    -0.015
   3       0.001    -0.001    -0.000    -0.001     0.005    -0.015
   4       0.001    -0.001    -0.000     0.001     0.005     0.015
   5       0.053     0.494    -0.547     0.095     0.122     0.127
   6      -0.154    -0.125     0.279     0.360     0.062     0.263
   7      -0.342     0.139     0.203     0.361    -0.116    -0.185
   8      -0.342     0.139     0.203    -0.361    -0.116     0.185
   9      -0.154    -0.125     0.279    -0.360     0.062    -0.263
  10       0.053     0.494    -0.547    -0.095     0.122    -0.127
  11       0.053     0.494    -0.547     0.095     0.122     0.127
  12      -0.154    -0.125     0.279     0.360     0.062     0.263
  13      -0.342     0.139     0.203     0.361    -0.116    -0.185
  14      -0.342     0.139     0.203    -0.361    -0.116     0.185
  15      -0.154    -0.125     0.279    -0.360     0.062    -0.263
  16       0.053     0.494    -0.547    -0.095     0.122    -0.127
  17      -0.961     1.194    -0.233    -0.288     0.162    -1.405
  18      -0.961     1.194    -0.233     0.288     0.162     1.405
```

In LAK, every nucleus was given a gyromagnetic ratio of 1 MHz/T, so a coupling in MHz, times half of the cell's moment of 6.000 μB, is a field in tesla.

```
Fermi contact (isotropic) hyperfine coupling parameter (MHz)
 -------------------------------------------------------------
  ion      A_pw      A_1PS     A_1AE     A_1c      A_tot
 -------------------------------------------------------------
   1      -0.000    -0.000    -0.017    -0.000    -0.017
   2      -0.000    -0.000    -0.017    -0.000    -0.017
   3      -0.000    -0.000    -0.017    -0.000    -0.017
   4      -0.000    -0.000    -0.017    -0.000    -0.017
   5       0.026     0.024    -0.469     0.016    -0.467
   6       0.024     0.023    -0.494     0.015    -0.492
   7       0.024     0.022    -0.442     0.015    -0.441
   8       0.024     0.022    -0.442     0.015    -0.441
   9       0.024     0.023    -0.494     0.015    -0.492
  10       0.026     0.024    -0.469     0.016    -0.467
  11       0.026     0.024    -0.469     0.016    -0.467
  12       0.024     0.023    -0.494     0.015    -0.492
  13       0.024     0.022    -0.442     0.015    -0.441
  14       0.024     0.022    -0.442     0.015    -0.441
  15       0.024     0.023    -0.494     0.015    -0.492
  16       0.026     0.024    -0.469     0.016    -0.467
  17       7.463     6.870   549.289  -171.070   549.882
  18       7.463     6.870   549.289  -171.070   549.882

Dipolar hyperfine coupling parameters (MHz)
 ---------------------------------------------------------------------
  ion      A_xx      A_yy      A_zz      A_xy      A_xz      A_yz
 ---------------------------------------------------------------------
   1       0.001    -0.001    -0.000     0.001     0.005     0.015
   2       0.001    -0.001    -0.000    -0.001     0.005    -0.015
   3       0.001    -0.001    -0.000    -0.001     0.005    -0.015
   4       0.001    -0.001    -0.000     0.001     0.005     0.015
   5       0.062     0.508    -0.570     0.145     0.095     0.051
   6      -0.195    -0.134     0.329     0.365     0.123     0.249
   7      -0.292     0.086     0.206     0.416    -0.148    -0.168
   8      -0.292     0.086     0.206    -0.416    -0.148     0.168
   9      -0.195    -0.134     0.329    -0.365     0.123    -0.249
  10       0.062     0.508    -0.570    -0.145     0.095    -0.051
  11       0.062     0.508    -0.570     0.145     0.095     0.051
  12      -0.195    -0.134     0.329     0.365     0.123     0.249
  13      -0.292     0.086     0.206     0.416    -0.148    -0.168
  14      -0.292     0.086     0.206    -0.416    -0.148     0.168
  15      -0.195    -0.134     0.329    -0.365     0.123    -0.249
  16       0.062     0.508    -0.570    -0.145     0.095    -0.051
  17      -1.544     1.697    -0.152    -0.507     0.081    -2.330
  18      -1.544     1.697    -0.152     0.507     0.081     2.330
```

At Br2, atom 6 of the table, the tensor's principal values are -25.54, -55.65 and 81.19 V/Å². As 1 V/Å² is 10²⁰ V/m², Vzz = 8.119×10²¹ V/m², and η = |-2.554 − (-5.565)|/8.119 = 0.37. Its coupling is C_Q = eQVzz/h = 0.02418 × (308.7) × (8.119) = 60.603 MHz.

| Site | Atoms | Vzz (10²¹ V/m²) | η |
| --- | --- | --- | --- |
| K1 | 4 | -0.493 ± 0.014 | 0.41 ± 0.02 |
| Br1 | 4 | +6.924 ± 0.032 | 0.57 ± 0.01 |
| Br2 | 4 | +8.119 ± 0.017 | 0.37 ± 0.07 |
| Br3 | 4 | +6.799 ± 0.030 | 0.21 ± 0.02 |

| Site | Nucleus | C_Q (MHz) | Lines with no applied or hyperfine field (MHz) |
| --- | --- | --- | --- |
| K1 | ³⁹K | -0.718 ± 0.021 | 0.369 |
| Br1 | ⁷⁹Br | +51.7 ± 0.2 | 27.2 |
| Br2 | ⁷⁹Br | +60.6 ± 0.1 | 31.0 |
| Br3 | ⁷⁹Br | +50.8 ± 0.2 | 25.6 |

A contact field is the valence coupling A_tot and the core's A_1c together. The table's values are r²SCAN's, but for its last column. At Br1 the field is (-0.154 + (0.017)) × 3.000 = -0.41 T. A negative field opposes the cell's net magnetic moment. Moments are those inside a sphere round each atom.

| Site | Moment (μB) | Valence part (T) | Core part (T) | Contact field (T) | Largest dipolar part (T) | Contact field in LAK (T) |
| --- | --- | --- | --- | --- | --- | --- |
| K1 | +0.000 | -0.06 | +0.00 | -0.06 ± 0.01 | -0.05 | -0.05 |
| Br1 | -0.026 | -0.46 | +0.05 | -0.41 ± 0.94 | -1.74 | -1.35 |
| Br2 | -0.025 | -0.56 | +0.05 | -0.52 ± 0.92 | -1.58 | -1.43 |
| Br3 | -0.024 | -0.44 | +0.05 | -0.40 ± 0.88 | -1.61 | -1.28 |

### NpBr4, a competing phase

Within 0.02 Å its space group is C2/m, and its cell of 10 atoms has these vectors in Å, which fix x, y and z: a₁ = (-0.9321, 0.0000, 6.9057); a₂ = (5.5814, -4.3784, 0.0017); a₃ = (5.5814, 4.3784, 0.0017). Each atom's number in VASP's tables for this cell (a supercell has its own), its site and its fractional coordinates are:

```
  1 Br1   0.18640 0.16695 0.55270
  2 Br1   0.81360 0.44730 0.83305
  3 Br2   0.74416 0.94173 0.94173
  4 Br2   0.25584 0.05827 0.05827
  5 Br3   0.66654 0.33479 0.33479
  6 Br3   0.33346 0.66521 0.66521
  7 Br1   0.18640 0.55270 0.16695
  8 Br1   0.81360 0.83305 0.44730
  9 Np1   0.05547 0.80469 0.80469
 10 Np1   0.94453 0.19531 0.19531
```

| Site | Atoms in the cell | Neighbours (within 1.2 times either atom's nearest, as they are or scaled by covalent radii, with no atom but hydrogen between; a cation among anions lists only those) |
| --- | --- | --- |
| Br1 | 4 | 2 Np at 2.87–2.88 Å; 1 Br at 3.38 Å |
| Br2 | 2 | 2 Np at 2.82–2.98 Å |
| Br3 | 2 | 1 Np at 2.64 Å |
| Np1 | 2 | 7 Br at 2.64–2.98 Å |

The main run is in r²SCAN+U, on a 4×4×4 mesh of k-points. Its settings, its last cycles and its gradients are:

```
ENCUT = 600
LASPH = True
EDIFF = 2e-06
ISMEAR = 0
SIGMA = 0.03
ISPIN = 2
LDAU = True
LDAUL = -1 3
LDAUU = 0.0 3.2
METAGGA = R2SCAN
LEFG = True
LHYPERFINE = True
NGYROMAG = 1 1

       N       E                     dE             d eps       ncg     rms          rms(c)
DAV:  61    -0.286699205230E+03   -0.26593E-05   -0.35915E-06  4763   0.399E-02    0.470E-03
DAV:  62    -0.286699208483E+03   -0.32531E-05   -0.14102E-05  5627   0.257E-02    0.258E-03
DAV:  63    -0.286699209964E+03   -0.14807E-05   -0.60872E-06  5338   0.499E-02
   1 F= -.28669921E+03 E0= -.28669921E+03  d E =-.436067E-16  mag=     6.0000

Electric field gradients (V/A^2)
---------------------------------------------------------------------
 ion       V_xx      V_yy      V_zz      V_xy      V_xz      V_yz
---------------------------------------------------------------------
   1     -61.179   106.791   -45.612    32.622    59.678    28.330
   2     -61.179   106.791   -45.612   -32.622    59.678   -28.330
   3      92.081  -124.919    32.838    -0.000   -18.232    -0.000
   4      92.081  -124.919    32.838     0.000   -18.232     0.000
   5      31.630   -58.411    26.781    -0.000   -65.884     0.000
   6      31.630   -58.411    26.781    -0.000   -65.884     0.000
   7     -61.179   106.791   -45.612   -32.622    59.678   -28.330
   8     -61.179   106.791   -45.612    32.622    59.678    28.330
   9      -7.581    23.795   -16.215    -0.000   127.557     0.000
  10      -7.581    23.795   -16.215    -0.000   127.557    -0.000
```

For an error bar it is repeated in LAK+U, on a 4×4×4 mesh of k-points. Its settings, its last cycles and its gradients are:

```
ENCUT = 600
LASPH = True
EDIFF = 2e-06
ISMEAR = 0
SIGMA = 0.03
ISPIN = 2
LDAU = True
LDAUL = -1 3
LDAUU = 0.0 3.2
METAGGA = LAK
LEFG = True
LHYPERFINE = True
NGYROMAG = 1 1

       N       E                     dE             d eps       ncg     rms          rms(c)
DAV:  46     0.219656616768E+03   -0.28601E-04   -0.48756E-05  7485   0.106E-01    0.654E-03
DAV:  47     0.219656618937E+03    0.21691E-05   -0.10743E-05  5199   0.342E-02    0.714E-03
DAV:  48     0.219656619611E+03    0.67407E-06   -0.34683E-06  4845   0.136E-02
   1 F= 0.21965662E+03 E0= 0.21965662E+03  d E =-.179529E-29  mag=     6.0000

Electric field gradients (V/A^2)
---------------------------------------------------------------------
 ion       V_xx      V_yy      V_zz      V_xy      V_xz      V_yz
---------------------------------------------------------------------
   1     -65.987   105.624   -39.638    24.107    54.734    24.285
   2     -65.987   105.624   -39.638   -24.107    54.734   -24.285
   3      70.229  -104.358    34.130     0.000   -23.784    -0.000
   4      70.229  -104.358    34.130     0.000   -23.784     0.000
   5      -0.243   -29.412    29.656     0.000   -74.346     0.000
   6      -0.243   -29.412    29.656     0.000   -74.346     0.000
   7     -65.987   105.624   -39.638   -24.107    54.734   -24.285
   8     -65.987   105.624   -39.638    24.107    54.734    24.285
   9      -9.718    21.263   -11.545     0.000   118.840     0.000
  10      -9.718    21.263   -11.545     0.000   118.840    -0.000
```

In r²SCAN, every nucleus was given a gyromagnetic ratio of 1 MHz/T, so a coupling in MHz, times half of the cell's moment of 6.000 μB, is a field in tesla.

```
Fermi contact (isotropic) hyperfine coupling parameter (MHz)
 -------------------------------------------------------------
  ion      A_pw      A_1PS     A_1AE     A_1c      A_tot
 -------------------------------------------------------------
   1       0.027     0.029    -0.194     0.022    -0.195
   2       0.027     0.029    -0.194     0.022    -0.195
   3       0.033     0.035    -0.173     0.028    -0.175
   4       0.033     0.035    -0.173     0.028    -0.175
   5       0.042     0.045    -0.246     0.035    -0.249
   6       0.042     0.045    -0.246     0.035    -0.249
   7       0.027     0.029    -0.194     0.022    -0.195
   8       0.027     0.029    -0.194     0.022    -0.195
   9       7.492     6.878   555.405  -170.177   556.019
  10       7.492     6.878   555.405  -170.177   556.019

Dipolar hyperfine coupling parameters (MHz)
 ---------------------------------------------------------------------
  ion      A_xx      A_yy      A_zz      A_xy      A_xz      A_yz
 ---------------------------------------------------------------------
   1       0.007    -0.302     0.294     0.142    -0.218    -0.252
   2       0.007    -0.302     0.294    -0.142    -0.218     0.252
   3      -0.040     0.292    -0.251    -0.000     0.354    -0.000
   4      -0.040     0.292    -0.251    -0.000     0.354    -0.000
   5      -0.251     0.279    -0.027     0.000     0.730     0.000
   6      -0.251     0.279    -0.027     0.000     0.730     0.000
   7       0.007    -0.302     0.294    -0.142    -0.218     0.252
   8       0.007    -0.302     0.294     0.142    -0.218    -0.252
   9      -0.097     0.135    -0.038    -0.000     1.516     0.000
  10      -0.097     0.135    -0.038    -0.000     1.516     0.000
```

In LAK, every nucleus was given a gyromagnetic ratio of 1 MHz/T, so a coupling in MHz, times half of the cell's moment of 6.000 μB, is a field in tesla.

```
Fermi contact (isotropic) hyperfine coupling parameter (MHz)
 -------------------------------------------------------------
  ion      A_pw      A_1PS     A_1AE     A_1c      A_tot
 -------------------------------------------------------------
   1       0.033     0.031    -0.617     0.021    -0.615
   2       0.033     0.031    -0.617     0.021    -0.615
   3       0.040     0.038    -0.581     0.026    -0.579
   4       0.040     0.038    -0.581     0.026    -0.579
   5       0.057     0.054    -0.901     0.037    -0.897
   6       0.057     0.054    -0.901     0.037    -0.897
   7       0.033     0.031    -0.617     0.021    -0.615
   8       0.033     0.031    -0.617     0.021    -0.615
   9       7.448     6.881   546.424  -171.983   546.991
  10       7.448     6.881   546.424  -171.983   546.991

Dipolar hyperfine coupling parameters (MHz)
 ---------------------------------------------------------------------
  ion      A_xx      A_yy      A_zz      A_xy      A_xz      A_yz
 ---------------------------------------------------------------------
   1       0.130    -0.413     0.284     0.255    -0.225    -0.196
   2       0.130    -0.413     0.284    -0.255    -0.225     0.196
   3       0.205     0.025    -0.230     0.000     0.315    -0.000
   4       0.205     0.025    -0.230     0.000     0.315    -0.000
   5       0.313    -0.335     0.022    -0.000     0.746     0.000
   6       0.313    -0.335     0.022    -0.000     0.746     0.000
   7       0.130    -0.413     0.284    -0.255    -0.225     0.196
   8       0.130    -0.413     0.284     0.255    -0.225    -0.196
   9       0.047    -2.148     2.101    -0.000     2.952    -0.000
  10       0.047    -2.148     2.101    -0.000     2.952    -0.000
```

At Br2, atom 3 of the table, the tensor's principal values are 27.68, 97.24 and -124.92 V/Å². As 1 V/Å² is 10²⁰ V/m², Vzz = -12.492×10²¹ V/m², and η = |2.768 − (9.724)|/12.492 = 0.56. Its coupling is C_Q = eQVzz/h = 0.02418 × (308.7) × (-12.492) = -93.244 MHz.

| Site | Atoms | Vzz (10²¹ V/m²) | η |
| --- | --- | --- | --- |
| Br1 | 4 | +12.274 ± 0.678 | 0.85 ± 0.03 |
| Br2 | 2 | -12.492 ± 2.056 | 0.56 ± 0.02 |
| Br3 | 2 | +9.513 ± 0.459 | 0.23 ± 0.12 |

| Site | Nucleus | C_Q (MHz) | Lines with no applied or hyperfine field (MHz) |
| --- | --- | --- | --- |
| Br1 | ⁷⁹Br | +91.6 ± 5.1 | 51.1 |
| Br2 | ⁷⁹Br | -93.2 ± 15.3 | 49.0 |
| Br3 | ⁷⁹Br | +71.0 ± 3.4 | 35.8 |

A contact field is the valence coupling A_tot and the core's A_1c together. The table's values are r²SCAN's, but for its last column. At Br3 the field is (-0.249 + (0.035)) × 3.000 = -0.64 T. A negative field opposes the cell's net magnetic moment. Moments are those inside a sphere round each atom.

| Site | Moment (μB) | Valence part (T) | Core part (T) | Contact field (T) | Largest dipolar part (T) | Contact field in LAK (T) |
| --- | --- | --- | --- | --- | --- | --- |
| Br1 | -0.034 | -0.59 | +0.07 | -0.52 ± 1.26 | +1.54 | -1.78 |
| Br2 | -0.042 | -0.53 | +0.08 | -0.44 ± 1.22 | -1.54 | -1.66 |
| Br3 | -0.053 | -0.75 | +0.11 | -0.64 ± 1.94 | -2.63 | -2.58 |

### Pictures

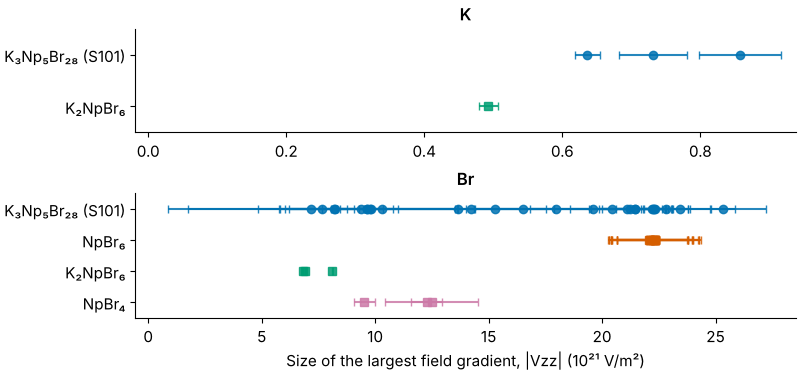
The size of the largest principal field gradient, |Vzz|, at each site of K3Np5Br28 (S101), as circles, and of its competing phases, as squares, in VASP's r²SCAN+U. A bar is the change to LAK. Each element has its own scale.

Each is the whole time from the start to the converged result. Like runs can differ several times over from one machine to another.

```
```

Further known sources of error: the PAW files or their frozen cores.

